# Simulated properties of Ti2Sn3S7O28, polymorph F1 (part 1 of 4)

The nominal charges in Ti2Sn3S7O28 are Ti +4, Sn +2, S +6 and O -2. A structure search gave the polymorphs and their orderings their names. “The learned potential” is the interatomic potential of that search. PET-MAD and PET-OMat are open learned potentials, and are named wherever they're used. These logs supplement a report on the compound, whose other calculations supply the inputs that aren't derived here.

F1-1, one ordering of polymorph F1, as relaxed in r²SCAN+rVV10 with no U, in fractional coordinates:
P1; a 4.930, b 9.474, c 12.263, α 104.1, β 95.9, γ 94.8
Ti 0.515 0.470 0.739
Ti 0.125 0.633 0.410
Sn 0.358 0.546 0.145
Sn 0.139 0.199 0.488
Sn 0.751 0.008 0.888
S 0.623 0.826 0.360
S 0.311 0.280 0.923
S 0.055 0.680 0.695
S 0.704 0.144 0.660
S 0.842 0.651 0.008
S 0.590 0.409 0.358
S 0.154 0.031 0.163
O 0.584 0.238 0.946
O 0.153 0.681 0.585
O 0.722 0.974 0.367
O 0.371 0.813 0.416
O 0.988 0.823 0.752
O 0.113 0.152 0.868
O 0.700 0.544 0.064
O 0.503 0.261 0.361
O 0.515 0.124 0.555
O 0.599 0.043 0.724
O 0.880 0.451 0.410
O 0.766 0.796 0.045
O 0.284 0.638 0.767
O 0.825 0.752 0.419
O 0.311 0.388 0.854
O 0.810 0.567 0.670
O 0.207 0.351 0.033
O 0.568 0.744 0.239
O 0.566 0.421 0.239
O 0.978 0.112 0.630
O 0.146 0.652 0.043
O 0.430 0.517 0.427
O 0.789 0.589 0.886
O 0.727 0.298 0.730
O 0.306 0.388 0.618
O 0.102 0.576 0.262
O 0.943 0.128 0.172
O 0.281 0.008 0.060
Ti has 6 O at 1.69–2.15 Å; Sn has 3 to 6 O at 1.99–2.56 Å (uncounted ones from 2.61); S has 2 or 4 O at 1.42–1.52 Å.
By those neighbours, no two Ti share an anion; no two Sn share an anion; no two S share an anion. All the bonds between cations and anions together form isolated groups and a three-dimensional network.

A calculation below may use another cell or other axes, or relax the structure again.

## Charges and bonding of Ti2Sn3S7O28 in polymorph F1

Values are weighted means over 2 orderings of this polymorph, ordering F1-1 (P1) (59%) and ordering F1-2 (P1) (41%), which together stand for 100% of its weight at 300 K. Each one's share includes the orderings that it stands for, which have no DFT of their own.

Bader's analysis divides space at the surfaces across which the electron density has no gradient, so that each nucleus has a basin. The basins were found in the density of all electrons, rebuilt from the projector-augmented waves, with the weights of Yu and Trinkle in critic2. The smooth valence density was then added up in them, since a grid can't resolve the cusps at the nuclei.

### Ordering F1-1 (P1)

The cell has 40 atoms, and these vectors in Å, which fix the axes x, y and z and all fractional coordinates: a₁ = (4.9295, 0.0027, 0.0084); a₂ = (-0.7945, 9.4404, -0.0165); a₃ = (-1.2700, -3.0837, 11.8005). The density is that of r²SCAN+rVV10 in VASP at 600 eV, on a 4×2×2 mesh of k-points, and is tabulated on a grid of 72×144×180 points.

```
       N       E                     dE             d eps       ncg     rms          rms(c)
DAV:   1    -0.388172258828E+03   -0.38817E+03   -0.76263E+00  8160   0.409E+01    0.487E+00
DAV:   2    -0.387871099957E+03    0.30116E+00   -0.15613E+00  8040   0.196E+01    0.320E+00
DAV:   3    -0.387795124793E+03    0.75975E-01   -0.33909E-01  8216   0.798E+00    0.198E+00
DAV:   4    -0.387800101163E+03   -0.49764E-02   -0.14706E-01  8328   0.517E+00    0.641E-01
DAV:   5    -0.387801310781E+03   -0.12096E-02   -0.41010E-02  8288   0.233E+00    0.390E-01
DAV:   6    -0.387802130833E+03   -0.82005E-03   -0.99927E-03  8352   0.117E+00    0.141E-01
DAV:   7    -0.387802291059E+03   -0.16023E-03   -0.29293E-03  8352   0.599E-01    0.116E-01
DAV:   8    -0.387802335914E+03   -0.44855E-04   -0.96083E-04  7824   0.325E-01    0.536E-02
DAV:   9    -0.387802313294E+03    0.22620E-04   -0.37618E-04  6824   0.186E-01    0.168E-02
DAV:  10    -0.387802338612E+03   -0.25318E-04   -0.10996E-04  5032   0.118E-01    0.916E-03
DAV:  11    -0.387802331299E+03    0.73131E-05   -0.37877E-05  4096   0.804E-02
   1 F= -.38780233E+03 E0= -.38780233E+03  d E =-.512273E-13
```

This is critic2's table, with the atoms in order of atomic number. Volumes are in bohr³, each of 0.14818 Å³. The last column has the valence electrons in each basin, and the columns cp, ncp and mult, which label the sites, aren't used. Nor are Pop and Lap, the sums of the whole density and its Laplacian, which the cusps spoil.

```
* Integrated atomic properties
# Integrable properties 1 to 4
# Id   cp   ncp   Name  Z   mult     Volume            Pop             Lap          electrons
  1    1    1      O    8   --   1.05378152E+02  9.35909967E+00 -3.69609569E-01  7.34365534E+00
  2    2    2      O    8   --   1.12319392E+02  9.43099816E+00 -4.99438041E+00  7.33968860E+00
  3    3    3      O    8   --   1.16687483E+02  9.43407700E+00 -2.77764505E+00  7.31670196E+00
  4    4    4      O    8   --   1.09788563E+02  9.35150393E+00 -1.20095785E+00  7.31194826E+00
  5    5    5      O    8   --   1.29373588E+02  9.33318266E+00 -1.78177651E+00  7.34948899E+00
  6    6    6      O    8   --   9.59321104E+01  9.38262929E+00 -3.66619329E-02  7.34498006E+00
  7    7    7      O    8   --   8.94944932E+01  9.29369423E+00  4.07509048E-01  7.33243837E+00
  8    8    8      O    8   --   1.10602021E+02  9.34819847E+00  1.34495122E-01  7.34043553E+00
  9    9    9      O    8   --   9.64818073E+01  9.52496953E+00  1.53003675E-01  7.35457590E+00
  10   10   10     O    8   --   1.13943980E+02  9.37698634E+00  5.99495821E-01  7.34357462E+00
  11   11   11     O    8   --   9.53199022E+01  9.32796781E+00  7.52112027E-02  7.32632477E+00
  12   12   12     O    8   --   1.15290234E+02  9.33700037E+00  2.48644825E-01  7.32543249E+00
  13   13   13     O    8   --   1.08604155E+02  9.31071064E+00  7.53491116E-02  7.30804094E+00
  14   14   14     O    8   --   1.01367387E+02  9.28225694E+00 -5.44693270E-01  7.31974469E+00
  15   15   15     O    8   --   9.67282237E+01  9.31040386E+00 -6.98924621E-01  7.33697983E+00
  16   16   16     O    8   --   1.03041134E+02  9.27458744E+00  9.39377327E-02  7.31126520E+00
  17   17   17     O    8   --   1.02345439E+02  9.31552904E+00  3.06207319E-01  7.30225149E+00
  18   18   18     O    8   --   9.74476904E+01  9.47837717E+00 -1.07965578E+00  7.33291284E+00
  19   19   19     O    8   --   1.05100450E+02  9.35968199E+00  2.15106301E-01  7.33758869E+00
  20   20   20     O    8   --   1.10081570E+02  9.31008077E+00  1.22199077E+00  7.33791245E+00
  21   21   21     O    8   --   1.04258560E+02  9.31844639E+00  2.04137159E-01  7.32225436E+00
  22   22   22     O    8   --   9.07812956E+01  9.32788930E+00 -6.85830592E-01  7.32000555E+00
  23   23   23     O    8   --   9.95309230E+01  9.35544817E+00 -2.79864938E-01  7.35535440E+00
  24   24   24     O    8   --   9.42258812E+01  9.29881006E+00  2.17896818E-02  7.32035510E+00
  25   25   25     O    8   --   9.90586046E+01  9.04735981E+00  1.37758138E-01  7.01151828E+00
  26   26   26     O    8   --   1.00115818E+02  9.08356184E+00  6.66174750E-02  7.07201798E+00
  27   27   27     O    8   --   1.37358144E+02  9.20273661E+00 -1.12627152E-01  7.19082638E+00
  28   28   28     O    8   --   1.27374727E+02  9.23587441E+00 -5.81513462E-01  7.21057645E+00
  29   29   29     S    16  --   2.57985493E+01  1.33910263E+01  3.27678516E+00  2.09230878E+00
  30   30   30     S    16  --   2.49087386E+01  1.18303224E+01  7.01236473E-01  2.11041170E+00
  31   31   31     S    16  --   2.57837281E+01  1.45317589E+01  3.42370189E+00  2.10973935E+00
  32   32   32     S    16  --   2.51155666E+01  1.19280087E+01  2.41064039E-01  2.10232720E+00
  33   33   33     S    16  --   2.63073620E+01  1.16971663E+01  8.11478112E-02  2.11123124E+00
  34   34   34     S    16  --   2.55264327E+01  1.16309967E+01  3.82122476E-01  2.09252452E+00
  35   35   35     S    16  --   1.10309785E+02  1.34568814E+01  4.03322075E-01  3.62300383E+00
  36   36   36     Ti   22  --   4.99411165E+01  2.05074599E+01 -7.81302172E-02  9.64925012E+00
  37   37   37     Ti   22  --   4.74856565E+01  2.17210120E+01  2.54116014E+00  9.61890440E+00
  38   38   38     Sn   50  --   6.68585330E+01  4.58397207E+01 -2.81035133E-01  1.13085937E+01
  39   39   39     Sn   50  --   1.50013266E+02  4.77073835E+01  3.12659204E-01  1.23977139E+01
  40   40   40     Sn   50  --   1.59111571E+02  4.82798841E+01  1.78853840E-01  1.23651411E+01
------------------------------------------------------------------------------------------------
  Sum                            3.70519204E+03  5.33533683E+02  1.39299683E-12  2.75999999E+02
```

critic2 took 8.3 s, reading the grids included, with 16 threads (AMD EPYC).

The basins hold 276.000 of the cell's 276 valence electrons, and fill 549.05 of its 549.05 Å³. An atom's charge is the valence count that the calculation gives it, less the electrons N in its basin. Its radius is that of a sphere of the basin's volume.

| Site | Atoms | Fractional position | Valence | N | Charge (e) | Volume (Å³) | Radius (Å) |
| --- | --- | --- | --- | --- | --- | --- | --- |
| Ti1 | 1 | 0.515 0.470 0.739 | 12 | 9.649 | +2.351 | 7.40 | 1.21 |
| Ti2 | 1 | 0.125 0.633 0.410 | 12 | 9.619 | +2.381 | 7.04 | 1.19 |
| Sn1 | 1 | 0.358 0.546 0.145 | 14 | 11.309 | +2.691 | 9.91 | 1.33 |
| Sn2 | 1 | 0.139 0.199 0.488 | 14 | 12.398 | +1.602 | 22.23 | 1.74 |
| Sn3 | 1 | 0.751 0.008 0.888 | 14 | 12.365 | +1.635 | 23.58 | 1.78 |
| S1 | 1 | 0.623 0.826 0.360 | 6 | 2.092 | +3.908 | 3.82 | 0.97 |
| S2 | 1 | 0.311 0.280 0.923 | 6 | 2.110 | +3.890 | 3.69 | 0.96 |
| S3 | 1 | 0.055 0.680 0.695 | 6 | 2.110 | +3.890 | 3.82 | 0.97 |
| S4 | 1 | 0.704 0.144 0.659 | 6 | 2.102 | +3.898 | 3.72 | 0.96 |
| S5 | 1 | 0.842 0.651 0.008 | 6 | 2.111 | +3.889 | 3.90 | 0.98 |
| S6 | 1 | 0.590 0.409 0.358 | 6 | 2.092 | +3.908 | 3.78 | 0.97 |
| S7 | 1 | 0.154 0.031 0.163 | 6 | 3.623 | +2.377 | 16.35 | 1.57 |
| O1 | 1 | 0.584 0.238 0.946 | 6 | 7.344 | -1.344 | 15.62 | 1.55 |
| O2 | 1 | 0.153 0.681 0.585 | 6 | 7.340 | -1.340 | 16.64 | 1.58 |
| O3 | 1 | 0.722 0.974 0.367 | 6 | 7.317 | -1.317 | 17.29 | 1.60 |
| O4 | 1 | 0.371 0.813 0.416 | 6 | 7.312 | -1.312 | 16.27 | 1.57 |
| O5 | 1 | 0.988 0.823 0.752 | 6 | 7.349 | -1.349 | 19.17 | 1.66 |
| O6 | 1 | 0.113 0.152 0.868 | 6 | 7.345 | -1.345 | 14.22 | 1.50 |
| O7 | 1 | 0.700 0.544 0.064 | 6 | 7.332 | -1.332 | 13.26 | 1.47 |
| O8 | 1 | 0.503 0.261 0.361 | 6 | 7.340 | -1.340 | 16.39 | 1.58 |
| O9 | 1 | 0.515 0.124 0.555 | 6 | 7.355 | -1.355 | 14.30 | 1.51 |
| O10 | 1 | 0.599 0.043 0.724 | 6 | 7.344 | -1.344 | 16.88 | 1.59 |
| O11 | 1 | 0.880 0.451 0.410 | 6 | 7.326 | -1.326 | 14.12 | 1.50 |
| O12 | 1 | 0.766 0.796 0.045 | 6 | 7.325 | -1.325 | 17.08 | 1.60 |
| O13 | 1 | 0.284 0.638 0.767 | 6 | 7.308 | -1.308 | 16.09 | 1.57 |
| O14 | 1 | 0.825 0.752 0.419 | 6 | 7.320 | -1.320 | 15.02 | 1.53 |
| O15 | 1 | 0.311 0.388 0.854 | 6 | 7.337 | -1.337 | 14.33 | 1.51 |
| O16 | 1 | 0.810 0.567 0.670 | 6 | 7.311 | -1.311 | 15.27 | 1.54 |
| O17 | 1 | 0.207 0.351 0.033 | 6 | 7.302 | -1.302 | 15.17 | 1.54 |
| O18 | 1 | 0.568 0.744 0.239 | 6 | 7.333 | -1.333 | 14.44 | 1.51 |
| O19 | 1 | 0.566 0.421 0.239 | 6 | 7.338 | -1.338 | 15.57 | 1.55 |
| O20 | 1 | 0.978 0.113 0.630 | 6 | 7.338 | -1.338 | 16.31 | 1.57 |
| O21 | 1 | 0.146 0.652 0.043 | 6 | 7.322 | -1.322 | 15.45 | 1.55 |
| O22 | 1 | 0.430 0.517 0.427 | 6 | 7.320 | -1.320 | 13.45 | 1.48 |
| O23 | 1 | 0.789 0.589 0.886 | 6 | 7.355 | -1.355 | 14.75 | 1.52 |
| O24 | 1 | 0.727 0.298 0.730 | 6 | 7.320 | -1.320 | 13.96 | 1.49 |
| O25 | 1 | 0.306 0.388 0.618 | 6 | 7.011 | -1.011 | 14.68 | 1.52 |
| O26 | 1 | 0.102 0.576 0.262 | 6 | 7.072 | -1.072 | 14.84 | 1.52 |
| O27 | 1 | 0.943 0.128 0.172 | 6 | 7.191 | -1.191 | 20.35 | 1.69 |
| O28 | 1 | 0.281 0.008 0.060 | 6 | 7.211 | -1.211 | 18.88 | 1.65 |

For an error bar the charges were found again in r²SCAN with lighter settings: 500 eV, a 3×2×1 mesh, a grid of 60×120×150 points and no rVV10.

```
* Integrated atomic properties
# Integrable properties 1 to 4
# Id   cp   ncp   Name  Z   mult     Volume            Pop             Lap          electrons
  1    1    1      O    8   --   1.05344309E+02  9.38179233E+00  2.06745869E-01  7.33522930E+00
  2    2    2      O    8   --   1.12382623E+02  9.34453318E+00 -2.03541476E-01  7.33345152E+00
  3    3    3      O    8   --   1.16415640E+02  9.34477597E+00  2.99057987E+00  7.30657055E+00
  4    4    4      O    8   --   1.09730214E+02  9.23506344E+00 -2.76179353E-01  7.30420720E+00
  5    5    5      O    8   --   1.29162174E+02  9.32264442E+00 -1.09895772E-01  7.34048314E+00
  6    6    6      O    8   --   9.57325937E+01  9.36577777E+00 -9.45489697E-01  7.33583869E+00
  7    7    7      O    8   --   8.93134487E+01  9.30915674E+00  1.33492999E-01  7.32553308E+00
  8    8    8      O    8   --   1.10489685E+02  9.34986450E+00 -1.06108860E+00  7.33130293E+00
  9    9    9      O    8   --   9.63022813E+01  9.42119773E+00 -5.02789641E-01  7.34559581E+00
  10   10   10     O    8   --   1.13872294E+02  9.33846895E+00 -2.10502894E-01  7.33639110E+00
  11   11   11     O    8   --   9.51848634E+01  9.29118093E+00 -1.25629169E-01  7.31812240E+00
  12   12   12     O    8   --   1.15151672E+02  9.31991981E+00 -6.44469262E+00  7.31577087E+00
  13   13   13     O    8   --   1.08495677E+02  9.33160347E+00 -1.49435667E-01  7.30135488E+00
  14   14   14     O    8   --   1.01102016E+02  9.28061967E+00 -5.51167607E-02  7.31282663E+00
  15   15   15     O    8   --   9.66688612E+01  9.29630070E+00 -3.56593855E-01  7.33097695E+00
  16   16   16     O    8   --   1.03071714E+02  9.24044647E+00  2.35978934E-01  7.30374396E+00
  17   17   17     O    8   --   1.02365477E+02  9.31641346E+00  2.47887107E-01  7.29485376E+00
  18   18   18     O    8   --   9.72944393E+01  9.40888236E+00  2.52446243E-02  7.32530421E+00
  19   19   19     O    8   --   1.05036869E+02  9.35995653E+00  3.65755360E-01  7.32948228E+00
  20   20   20     O    8   --   1.09917490E+02  9.24615732E+00  7.28978577E-01  7.33017460E+00
  21   21   21     O    8   --   1.04074506E+02  9.26287385E+00 -3.47696210E-02  7.31396611E+00
  22   22   22     O    8   --   9.07062083E+01  9.55388710E+00 -5.78375940E-01  7.31354492E+00
  23   23   23     O    8   --   9.93853930E+01  9.32398648E+00 -7.39575862E+00  7.34506809E+00
  24   24   24     O    8   --   9.41538299E+01  9.23598614E+00  3.39353243E-01  7.31228459E+00
  25   25   25     O    8   --   9.89481569E+01  8.92739356E+00  3.71517524E-01  7.00715972E+00
  26   26   26     O    8   --   1.00080793E+02  9.13284520E+00  1.23621579E-01  7.06862327E+00
  27   27   27     O    8   --   1.37255018E+02  9.10870475E+00 -1.63170100E+00  7.18379016E+00
  28   28   28     O    8   --   1.27351598E+02  9.47534698E+00 -4.05694764E-01  7.20256512E+00
  29   29   29     S    16  --   2.61757485E+01  1.20678327E+01  6.92631114E-02  2.12317802E+00
  30   30   30     S    16  --   2.52689612E+01  1.14465545E+01  3.47464204E-01  2.14118086E+00
  31   31   31     S    16  --   2.61481072E+01  1.16531020E+01  3.49449353E-01  2.14000344E+00
  32   32   32     S    16  --   2.54798458E+01  1.24110798E+01  6.97671533E-02  2.13403133E+00
  33   33   33     S    16  --   2.67373167E+01  1.17198960E+01  2.97885110E-01  2.14566715E+00
  34   34   34     S    16  --   2.59039340E+01  1.17068709E+01  5.86048399E-02  2.12381406E+00
  35   35   35     S    16  --   1.10495368E+02  1.31809782E+01 -2.27993458E-01  3.63800102E+00
  36   36   36     Ti   22  --   5.00771944E+01  1.91594662E+01  1.29431138E-01  9.65371612E+00
  37   37   37     Ti   22  --   4.76131279E+01  1.84398676E+01  3.30758713E-03  9.62306532E+00
  38   38   38     Sn   50  --   6.70390749E+01  4.45368461E+01  5.09263764E-02  1.13101793E+01
  39   39   39     Sn   50  --   1.50066619E+02  4.72719335E+01 -6.24668598E-01  1.23976083E+01
  40   40   40     Sn   50  --   1.59196893E+02  7.23246639E+01  1.41946629E+01  1.23653406E+01
------------------------------------------------------------------------------------------------
  Sum                            3.70519204E+03  5.46444871E+02  7.81952281E-12  2.76000001E+02
```

critic2 took 7.2 s, reading the grids included, with 16 threads (AMD EPYC).

Then they were found with those settings in the hybrid HSE06.

```
       N       E                     dE             d eps       ncg     rms          rms(c)
DAV:   1    -0.335876832257E+03   -0.33588E+03   -0.50563E+00  2336   0.243E+01    0.187E+00
DAV:   2    -0.335884928162E+03   -0.80959E-02   -0.58519E-01  2432   0.814E+00    0.138E+00
DAV:   3    -0.335883668214E+03    0.12599E-02   -0.14538E-01  2384   0.420E+00    0.112E+00
DAV:   4    -0.335889674677E+03   -0.60065E-02   -0.43321E-02  2184   0.256E+00    0.895E-01
DAV:   5    -0.335890042468E+03   -0.36779E-03   -0.17953E-02  1964   0.135E+00    0.650E-01
DAV:   6    -0.335890824601E+03   -0.78213E-03   -0.70740E-03  1504   0.101E+00    0.484E-01
DAV:   7    -0.335891066693E+03   -0.24209E-03   -0.18103E-03   908   0.684E-01    0.364E-01
DAV:   8    -0.335891096818E+03   -0.30125E-04   -0.87444E-04   816   0.576E-01    0.275E-01
DAV:   9    -0.335891134823E+03   -0.38004E-04   -0.68978E-04   784   0.482E-01    0.207E-01
DAV:  10    -0.335891176219E+03   -0.41396E-04   -0.60556E-04   752   0.478E-01    0.156E-01
DAV:  11    -0.335891213532E+03   -0.37314E-04   -0.54281E-04   752   0.434E-01    0.117E-01
DAV:  12    -0.335891253824E+03   -0.40291E-04   -0.51064E-04   752   0.426E-01    0.897E-02
DAV:  13    -0.335891292939E+03   -0.39115E-04   -0.47370E-04   740   0.396E-01    0.675E-02
DAV:  14    -0.335891330398E+03   -0.37459E-04   -0.42661E-04   720   0.398E-01
   1 F= -.33589133E+03 E0= -.33589133E+03  d E =-.778732E-46
```

```
* Integrated atomic properties
# Integrable properties 1 to 4
# Id   cp   ncp   Name  Z   mult     Volume            Pop             Lap          electrons
  1    1    1      O    8   --   1.05487174E+02  9.38947039E+00  2.44885585E-01  7.34210318E+00
  2    2    2      O    8   --   1.12541215E+02  9.35864588E+00 -2.05104262E-01  7.34708088E+00
  3    3    3      O    8   --   1.16827015E+02  9.35447967E+00  3.08540485E+00  7.31679981E+00
  4    4    4      O    8   --   1.09993011E+02  9.24851109E+00 -3.01120205E-01  7.31781422E+00
  5    5    5      O    8   --   1.29446238E+02  9.33210583E+00 -1.44673913E-01  7.34915384E+00
  6    6    6      O    8   --   9.58021753E+01  9.37204082E+00 -1.09947523E+00  7.34130220E+00
  7    7    7      O    8   --   8.93488650E+01  9.31382896E+00  1.43126065E-01  7.32995501E+00
  8    8    8      O    8   --   1.10806102E+02  9.35938707E+00 -1.04279678E+00  7.34117724E+00
  9    9    9      O    8   --   9.63518479E+01  9.42817248E+00 -4.92175079E-01  7.35206628E+00
  10   10   10     O    8   --   1.14103820E+02  9.34542464E+00 -1.00260593E-01  7.34232996E+00
  11   11   11     O    8   --   9.53939772E+01  9.30417761E+00 -1.21943550E-01  7.33120893E+00
  12   12   12     O    8   --   1.15453291E+02  9.33019494E+00 -4.35290656E+00  7.32590834E+00
  13   13   13     O    8   --   1.08804058E+02  9.34761942E+00 -1.40790250E-01  7.31674903E+00
  14   14   14     O    8   --   1.01293870E+02  9.29548514E+00 -5.34749097E-02  7.32770753E+00
  15   15   15     O    8   --   9.68097327E+01  9.30860778E+00 -3.43706017E-01  7.34246984E+00
  16   16   16     O    8   --   1.03275663E+02  9.25633828E+00  2.36303739E-01  7.31901052E+00
  17   17   17     O    8   --   1.02440219E+02  9.32137337E+00  2.43973982E-01  7.29942186E+00
  18   18   18     O    8   --   9.74308146E+01  9.41498396E+00  2.28916956E-02  7.33173948E+00
  19   19   19     O    8   --   1.05104792E+02  9.36572014E+00  3.68995318E-01  7.33536502E+00
  20   20   20     O    8   --   1.10178296E+02  9.25450810E+00  7.27000487E-01  7.33771744E+00
  21   21   21     O    8   --   1.04177089E+02  9.26734597E+00 -3.97434251E-02  7.31831218E+00
  22   22   22     O    8   --   9.08006276E+01  9.56803279E+00 -5.59974016E-01  7.32778837E+00
  23   23   23     O    8   --   9.94401007E+01  9.33378645E+00 -7.38999231E+00  7.35430100E+00
  24   24   24     O    8   --   9.43335802E+01  9.25039038E+00  3.21109106E-01  7.32584265E+00
  25   25   25     O    8   --   9.92442571E+01  8.94789949E+00  3.53155748E-01  7.02765878E+00
  26   26   26     O    8   --   1.00330064E+02  9.15299135E+00  1.36397378E-01  7.08933327E+00
  27   27   27     O    8   --   1.38163313E+02  9.12443819E+00 -1.55419990E+00  7.19989945E+00
  28   28   28     O    8   --   1.28291821E+02  9.49247334E+00 -1.12369362E+00  7.21997526E+00
  29   29   29     S    16  --   2.58460825E+01  1.20562979E+01  6.74293292E-02  2.11214698E+00
  30   30   30     S    16  --   2.50007842E+01  1.14358676E+01  3.50861425E-01  2.13071606E+00
  31   31   31     S    16  --   2.58151794E+01  1.16408055E+01  3.62286297E-01  2.12798895E+00
  32   32   32     S    16  --   2.51997448E+01  1.24010788E+01  7.26283644E-02  2.12432433E+00
  33   33   33     S    16  --   2.63809230E+01  1.17080456E+01  3.03871744E-01  2.13416413E+00
  34   34   34     S    16  --   2.55759184E+01  1.16951098E+01  5.86868946E-02  2.11255773E+00
  35   35   35     S    16  --   1.09227274E+02  1.31452832E+01 -2.47386861E-01  3.60381976E+00
  36   36   36     Ti   22  --   4.95293190E+01  1.90879240E+01  1.33218822E-01  9.58236606E+00
  37   37   37     Ti   22  --   4.70567593E+01  1.83610238E+01 -2.79038386E-02  9.54480194E+00
  38   38   38     Sn   50  --   6.66526195E+01  4.45211786E+01  5.38638978E-02  1.12952045E+01
  39   39   39     Sn   50  --   1.49178545E+02  4.72514230E+01 -5.93269784E-01  1.23784616E+01
  40   40   40     Sn   50  --   1.58055856E+02  7.23019800E+01  1.26485004E+01  1.23432577E+01
------------------------------------------------------------------------------------------------
  Sum                            3.70519204E+03  5.46444451E+02 -6.02717876E-12  2.76000001E+02
```

The error bar is the root of the sum of the squares of the two changes in each element's mean. It covers the settings and the choice between these two functionals, and not the choice of how to divide space.

| Element | First run (e) | Lighter settings (e) | HSE06 (e) | ± |
| --- | --- | --- | --- | --- |
| Ti | +2.366 | +2.362 | +2.436 | 0.075 |
| Sn | +1.976 | +1.976 | +1.994 | 0.019 |
| S | +3.680 | +3.651 | +3.665 | 0.033 |
| O | -1.301 | -1.293 | -1.304 | 0.013 |

Hirshfeld's rule divides space otherwise. It shares the density at each point among the atoms in proportion to their free, neutral densities, and usually gives smaller charges. Here it was applied to the smooth valence density of the first run.

```
* Integrated atomic properties
# Integrable properties 1 to 4
# Id   cp   ncp   Name  Z   mult     Volume            Pop             Lap          electrons
  1    1    1      O    8   --   7.14532174E+01  8.25975932E+00 -2.17394781E+00  6.23433914E+00
  2    2    2      O    8   --   7.01249764E+01  8.32723916E+00 -2.27917800E+00  6.22829438E+00
  3    3    3      O    8   --   7.95653294E+01  8.35980263E+00 -1.92155206E+00  6.23196084E+00
  4    4    4      O    8   --   7.01134517E+01  8.26663304E+00 -2.25114137E+00  6.21993760E+00
  5    5    5      O    8   --   8.11276120E+01  8.24131352E+00 -2.06695391E+00  6.24782787E+00
  6    6    6      O    8   --   6.41264688E+01  8.27344498E+00 -2.30841244E+00  6.22564498E+00
  7    7    7      O    8   --   6.01843138E+01  8.19347332E+00 -2.36087572E+00  6.22242390E+00
  8    8    8      O    8   --   7.40612079E+01  8.24695586E+00 -2.10052476E+00  6.22909953E+00
  9    9    9      O    8   --   6.35189968E+01  8.40371709E+00 -2.36355804E+00  6.22309321E+00
  10   10   10     O    8   --   7.48845770E+01  8.26921328E+00 -2.26210469E+00  6.22562942E+00
  11   11   11     O    8   --   6.20775551E+01  8.22486679E+00 -2.34635865E+00  6.21570803E+00
  12   12   12     O    8   --   7.94151669E+01  8.27646799E+00 -1.93280343E+00  6.25495398E+00
  13   13   13     O    8   --   6.99698399E+01  8.24144576E+00 -2.23467327E+00  6.23190174E+00
  14   14   14     O    8   --   6.46432274E+01  8.19155941E+00 -2.29170869E+00  6.22210209E+00
  15   15   15     O    8   --   6.33899097E+01  8.20152004E+00 -2.29376660E+00  6.22041399E+00
  16   16   16     O    8   --   6.57993529E+01  8.19430252E+00 -2.27614231E+00  6.22394409E+00
  17   17   17     O    8   --   6.87769790E+01  8.24284177E+00 -2.29088998E+00  6.21979941E+00
  18   18   18     O    8   --   6.45378968E+01  8.37043684E+00 -2.35347498E+00  6.21463581E+00
  19   19   19     O    8   --   6.87733022E+01  8.23855752E+00 -2.35093284E+00  6.20626979E+00
  20   20   20     O    8   --   7.35047988E+01  8.20811500E+00 -2.17824684E+00  6.22603945E+00
  21   21   21     O    8   --   6.87341605E+01  8.23289879E+00 -2.31000441E+00  6.22669602E+00
  22   22   22     O    8   --   5.97448506E+01  8.22837382E+00 -2.34750041E+00  6.21347266E+00
  23   23   23     O    8   --   6.45558305E+01  8.23688366E+00 -2.29639756E+00  6.22833838E+00
  24   24   24     O    8   --   6.18062965E+01  8.21320386E+00 -2.29120207E+00  6.22754126E+00
  25   25   25     O    8   --   6.42571701E+01  8.37050599E+00 -1.85364190E+00  6.33274985E+00
  26   26   26     O    8   --   6.40693994E+01  8.35832019E+00 -1.90351072E+00  6.34410773E+00
  27   27   27     O    8   --   9.77640034E+01  8.20622290E+00 -1.75210136E+00  6.18469645E+00
  28   28   28     O    8   --   8.71946517E+01  8.21996443E+00 -1.88154172E+00  6.18508877E+00
  29   29   29     S    16  --   1.07542609E+02  1.67611841E+01  5.59452032E+00  5.49836420E+00
  30   30   30     S    16  --   9.79859099E+01  1.51859615E+01  5.72949671E+00  5.50051245E+00
  31   31   31     S    16  --   1.10550134E+02  1.78700335E+01  5.52401072E+00  5.48303414E+00
  32   32   32     S    16  --   1.00237465E+02  1.52969696E+01  5.68206482E+00  5.50627313E+00
  33   33   33     S    16  --   1.04407616E+02  1.50611351E+01  5.70000566E+00  5.50985616E+00
  34   34   34     S    16  --   1.00660294E+02  1.49929769E+01  5.61963075E+00  5.49051603E+00
  35   35   35     S    16  --   1.70870646E+02  1.53833054E+01  3.29900669E+00  5.56895546E+00
  36   36   36     Ti   22  --   1.56721208E+02  2.22868944E+01  5.55863322E+00  1.14211010E+01
  37   37   37     Ti   22  --   1.56855295E+02  2.35265472E+01  5.59531307E+00  1.14153636E+01
  38   38   38     Sn   50  --   1.67075899E+02  4.77821641E+01  5.65814774E+00  1.32660654E+01
  39   39   39     Sn   50  --   2.26152368E+02  4.87730760E+01  3.65700583E+00  1.34687646E+01
  40   40   40     Sn   50  --   2.47958048E+02  4.93153954E+01  3.65531104E+00  1.34044826E+01
------------------------------------------------------------------------------------------------
  Sum                            3.70519204E+03  5.33533683E+02 -8.80970852E-11  2.75999999E+02
```

critic2 took 13.2 s, reading the grids included, with 16 threads (AMD EPYC).

| Element | Valence | Mean N | Hirshfeld charge (e) | Bader charge (e) |
| --- | --- | --- | --- | --- |
| Ti | 12 | 11.418 | +0.582 | +2.366 |
| Sn | 14 | 13.380 | +0.620 | +1.976 |
| S | 6 | 5.508 | +0.492 | +3.680 |
| O | 6 | 6.231 | -0.231 | -1.301 |

The nominal charges are oxidation states that were assumed with the composition, and not calculated, so they need not be this structure's. Against them the mean Bader charges are Ti +2.37 for +4 (59%), Sn +1.98 for +2 (99%), S +3.68 for +6 (61%) and O -1.30 for -2 (65%).

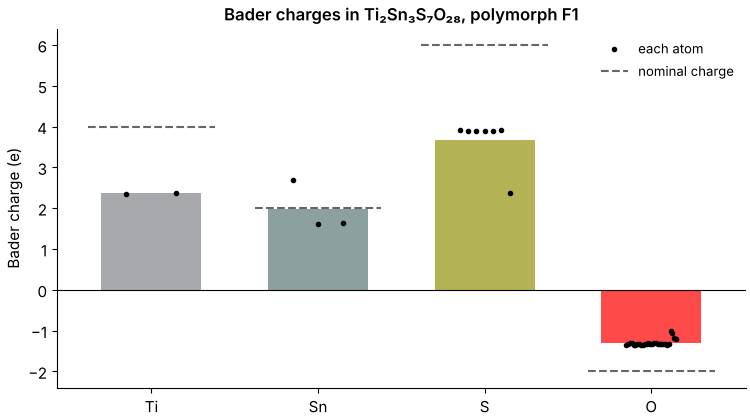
Ordering F1-1 (P1). The Bader charge of each atom (dots) and each element's mean (bars), with the assumed nominal charges (dashed).

Neighbours are pairs with no third atom in the sphere that they span, and within 1.2 times either atom's nearest distance, with each distance scaled by the two covalent radii. A contact with under a fifth of the density of the densest one between the same elements is left out, as is one whose line dips twice. Along each pair's straight line the density of all electrons was interpolated, and its least value found. That lies close to the bond critical point of an unbent bond. It is low where closed shells touch, and higher where electrons are shared. Its place divides the distance into two radii.

| Pair | Distance (Å) | In the cell | Least density (e/Å³) | First radius (Å) | Second radius (Å) |
| --- | --- | --- | --- | --- | --- |
| S1–O3 | 1.420 | 1 | 2.341 | 0.57 | 0.85 |
| S5–O12 | 1.433 | 1 | 2.283 | 0.57 | 0.86 |
| S6–O8 | 1.435 | 1 | 2.272 | 0.57 | 0.86 |
| S7–O27 | 1.439 | 1 | 2.168 | 0.58 | 0.86 |
| S7–O28 | 1.442 | 1 | 2.147 | 0.58 | 0.87 |
| S3–O5 | 1.446 | 1 | 2.212 | 0.58 | 0.87 |
| S2–O1 | 1.456 | 1 | 2.170 | 0.58 | 0.87 |
| S5–O23 | 1.456 | 1 | 2.160 | 0.58 | 0.87 |
| S2–O6 | 1.466 | 1 | 2.107 | 0.59 | 0.88 |
| S4–O20 | 1.467 | 1 | 2.136 | 0.59 | 0.88 |
| S4–O9 | 1.469 | 1 | 2.095 | 0.59 | 0.88 |
| S4–O10 | 1.474 | 1 | 2.085 | 0.59 | 0.88 |
| S2–O15 | 1.478 | 1 | 2.059 | 0.59 | 0.89 |
| S3–O2 | 1.479 | 1 | 2.053 | 0.59 | 0.89 |
| S6–O11 | 1.483 | 1 | 2.055 | 0.59 | 0.89 |
| S1–O18 | 1.489 | 1 | 1.999 | 0.60 | 0.89 |
| S6–O19 | 1.490 | 1 | 2.004 | 0.60 | 0.89 |
| S1–O4 | 1.492 | 1 | 2.017 | 0.60 | 0.90 |
| S6–O22 | 1.492 | 1 | 2.001 | 0.60 | 0.90 |
| S1–O14 | 1.494 | 1 | 1.983 | 0.60 | 0.90 |
| S4–O24 | 1.494 | 1 | 1.999 | 0.60 | 0.90 |
| S3–O16 | 1.498 | 1 | 1.978 | 0.60 | 0.90 |
| S3–O13 | 1.503 | 1 | 1.977 | 0.60 | 0.90 |
| S5–O7 | 1.514 | 1 | 1.909 | 0.61 | 0.91 |
| S5–O21 | 1.515 | 1 | 1.910 | 0.61 | 0.91 |
| S2–O17 | 1.518 | 1 | 1.908 | 0.61 | 0.91 |
| Ti1–O25 | 1.686 | 1 | 1.456 | 0.86 | 0.83 |
| Ti2–O26 | 1.751 | 1 | 1.209 | 0.89 | 0.86 |
| Ti2–O14 | 1.928 | 1 | 0.693 | 0.96 | 0.96 |
| Ti2–O22 | 1.960 | 1 | 0.648 | 0.98 | 0.98 |
| Ti2–O4 | 1.994 | 1 | 0.614 | 1.00 | 1.00 |
| Ti1–O24 | 1.996 | 1 | 0.596 | 1.00 | 1.00 |
| Ti1–O13 | 2.017 | 1 | 0.576 | 1.01 | 1.01 |
| Ti2–O11 | 2.020 | 1 | 0.574 | 1.01 | 1.01 |
| Ti1–O16 | 2.022 | 1 | 0.545 | 1.01 | 1.01 |
| Ti2–O2 | 2.065 | 1 | 0.480 | 1.03 | 1.03 |
| Ti1–O15 | 2.068 | 1 | 0.477 | 1.03 | 1.03 |
| Ti1–O23 | 2.152 | 1 | 0.383 | 1.08 | 1.08 |
| Sn1–O26 | 1.989 | 1 | 0.787 | 1.01 | 0.97 |
| Sn1–O17 | 2.046 | 1 | 0.679 | 1.04 | 1.00 |
| Sn1–O21 | 2.046 | 1 | 0.670 | 1.04 | 1.00 |
| Sn1–O7 | 2.047 | 1 | 0.667 | 1.04 | 1.00 |
| Sn1–O18 | 2.067 | 1 | 0.626 | 1.05 | 1.01 |
| Sn1–O19 | 2.094 | 1 | 0.586 | 1.07 | 1.03 |
| Sn2–O25 | 2.130 | 1 | 0.558 | 1.09 | 1.04 |
| Sn3–O10 | 2.180 | 1 | 0.487 | 1.11 | 1.07 |
| Sn2–O9 | 2.192 | 1 | 0.457 | 1.12 | 1.07 |
| Sn3–O6 | 2.224 | 1 | 0.423 | 1.13 | 1.09 |
| Sn2–O20 | 2.284 | 1 | 0.395 | 1.16 | 1.12 |
| Sn3–O1 | 2.365 | 1 | 0.323 | 1.21 | 1.16 |
| Sn3–O5 | 2.560 | 1 | 0.203 | 1.33 | 1.23 |

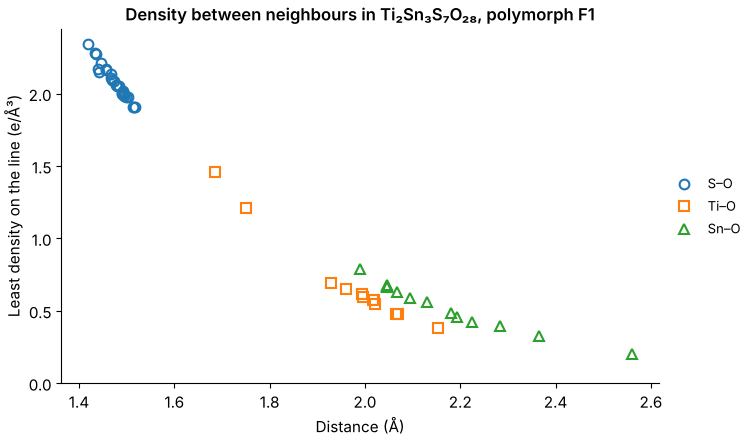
Ordering F1-1 (P1). The least electron density on the straight line between each pair of neighbours, against their distance.

This is the density in e/Å³ along the densest contact of each pair of elements, against the share of the way from the first atom to the second.

| Share | S–O, 1.42 Å | Ti–O, 1.69 Å | Sn–O, 1.99 Å |
| --- | --- | --- | --- |
| 0.15 | 55.5 | 21.7 | 34.6 |
| 0.20 | 21.4 | 10.6 | 22.6 |
| 0.25 | 8.17 | 8.17 | 12.9 |
| 0.30 | 3.79 | 5.72 | 6.27 |
| 0.35 | 2.56 | 3.7 | 2.99 |
| 0.40 | 2.34 | 2.41 | 1.54 |
| 0.45 | 2.42 | 1.72 | 0.968 |
| 0.50 | 2.61 | 1.47 | 0.793 |
| 0.55 | 2.87 | 1.53 | 0.834 |
| 0.60 | 3.25 | 1.85 | 1.04 |
| 0.65 | 3.76 | 2.42 | 1.43 |
| 0.70 | 4.42 | 3.29 | 2.07 |
| 0.75 | 5.2 | 4.48 | 3.06 |
| 0.80 | 6.23 | 5.94 | 4.44 |
| 0.85 | 9.79 | 8.04 | 6.19 |

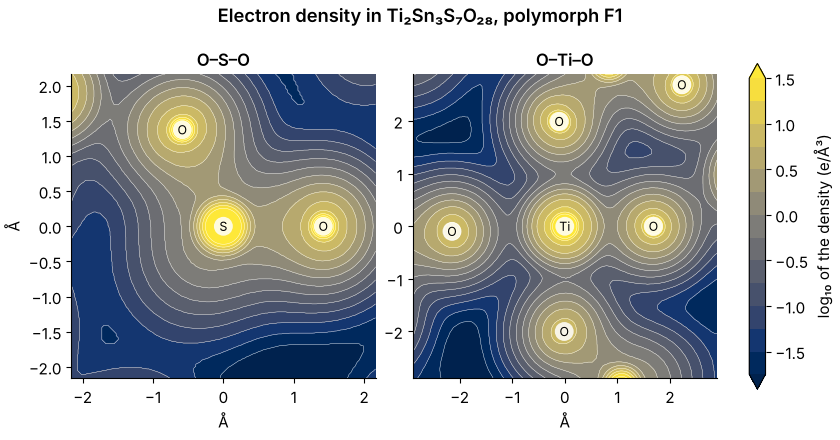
Ordering F1-1 (P1). The density of all electrons in planes through O–S–O and O–Ti–O, with contours a quarter of a decade apart. Atoms within 0.35 Å of a plane are labelled.

The electron localisation function, ELF, is near 1 where electrons pair, 0.5 in a uniform gas, and near 0 between closed shells. It was found from the smooth valence orbitals on a grid of 30×60×80 points, so it is only qualitative near a nucleus, and means nothing inside the cores. These are its values along the same lines.

| Share | S–O | Ti–O | Sn–O |
| --- | --- | --- | --- |
| 0.25 | 0.43 | 0.79 | 0.04 |
| 0.30 | 0.60 | 0.76 | 0.10 |
| 0.35 | 0.72 | 0.66 | 0.17 |
| 0.40 | 0.78 | 0.47 | 0.23 |
| 0.45 | 0.82 | 0.32 | 0.26 |
| 0.50 | 0.83 | 0.29 | 0.30 |
| 0.55 | 0.82 | 0.42 | 0.44 |
| 0.60 | 0.80 | 0.63 | 0.64 |
| 0.65 | 0.76 | 0.76 | 0.78 |
| 0.70 | 0.68 | 0.80 | 0.82 |
| 0.75 | 0.56 | 0.77 | 0.80 |

| Pair | Mean ELF where the density is least |
| --- | --- |
| S–O | 0.81 |
| Ti–O | 0.17 |
| Sn–O | 0.22 |

Its maxima above 0.6 that lie over 0.45 Å from every nucleus mark bonding pairs, lone pairs, or the closed outer shell of an anion or a cation. One this close to a heavy atom can lie inside its core. In a void with almost no density the function is unreliable. Those over 0.5 Å beyond the nearest atom's covalent radius aren't listed. This is the highest beside each site.

| Nearest site | ELF | Fractional position | Distance (Å) | Next nearest | Its distance (Å) |
| --- | --- | --- | --- | --- | --- |
| S7 | 0.99 | 0.200 0.983 0.212 | 0.87 | O28 | 2.02 |
| O27 | 0.90 | 0.900 0.167 0.138 | 0.65 | S7 | 1.92 |
| O28 | 0.90 | 0.233 0.033 0.025 | 0.58 | S7 | 1.78 |
| O7 | 0.89 | 0.700 0.483 0.038 | 0.58 | S5 | 1.81 |
| O17 | 0.89 | 0.167 0.300 0.050 | 0.59 | S2 | 1.75 |
| O13 | 0.89 | 0.300 0.683 0.812 | 0.61 | S3 | 1.78 |
| O21 | 0.89 | 0.200 0.717 0.050 | 0.63 | S5 | 1.80 |
| O19 | 0.89 | 0.633 0.383 0.212 | 0.57 | S6 | 1.78 |
| O18 | 0.89 | 0.667 0.750 0.212 | 0.62 | S1 | 1.82 |
| O20 | 0.89 | 0.067 0.100 0.662 | 0.60 | S4 | 1.87 |
| O10 | 0.89 | 0.500 0.000 0.700 | 0.61 | S4 | 1.82 |
| O24 | 0.89 | 0.833 0.317 0.762 | 0.61 | S4 | 1.83 |
| O1 | 0.89 | 0.667 0.283 0.975 | 0.58 | S2 | 1.80 |
| O22 | 0.89 | 0.467 0.517 0.475 | 0.60 | S6 | 1.74 |
| O4 | 0.89 | 0.367 0.850 0.462 | 0.59 | S1 | 1.86 |
| O15 | 0.89 | 0.200 0.400 0.838 | 0.59 | S2 | 1.80 |
| O16 | 0.89 | 0.800 0.533 0.625 | 0.56 | S3 | 1.77 |
| O9 | 0.88 | 0.533 0.067 0.525 | 0.60 | S4 | 1.73 |
| O11 | 0.88 | 0.900 0.433 0.450 | 0.56 | S6 | 1.77 |
| O8 | 0.88 | 0.567 0.217 0.338 | 0.59 | S6 | 1.77 |
| O6 | 0.88 | 0.133 0.117 0.825 | 0.58 | S2 | 1.81 |
| O14 | 0.88 | 0.800 0.750 0.462 | 0.56 | S1 | 1.78 |
| O12 | 0.88 | 0.667 0.817 0.025 | 0.59 | S5 | 1.83 |
| O23 | 0.88 | 0.867 0.617 0.862 | 0.58 | S5 | 1.76 |
| O3 | 0.88 | 0.733 0.017 0.412 | 0.60 | S1 | 1.78 |
| O5 | 0.88 | 0.967 0.867 0.725 | 0.60 | S3 | 1.82 |
| O2 | 0.88 | 0.233 0.733 0.588 | 0.60 | S3 | 1.80 |
| O26 | 0.86 | 0.000 0.550 0.238 | 0.56 | Ti2 | 2.08 |
| Ti1 | 0.86 | 0.433 0.450 0.750 | 0.48 | O25 | 1.62 |
| O25 | 0.85 | 0.233 0.417 0.588 | 0.62 | Sn2 | 2.11 |
| S2 | 0.85 | 0.267 0.317 0.975 | 0.71 | O17 | 0.81 |
| S1 | 0.85 | 0.500 0.817 0.388 | 0.73 | O4 | 0.76 |
| S3 | 0.85 | 0.167 0.650 0.725 | 0.75 | O13 | 0.77 |
| Ti2 | 0.85 | 0.033 0.600 0.400 | 0.51 | O11 | 1.58 |
| S6 | 0.84 | 0.567 0.417 0.300 | 0.73 | O19 | 0.76 |
| S4 | 0.84 | 0.700 0.217 0.700 | 0.75 | O24 | 0.76 |
| S5 | 0.84 | 0.800 0.617 0.950 | 0.71 | O23 | 0.76 |
| Sn2 | 0.76 | 0.000 0.200 0.375 | 1.48 | O27 | 2.40 |
| Sn3 | 0.76 | 0.533 0.900 0.900 | 1.47 | O12 | 2.47 |

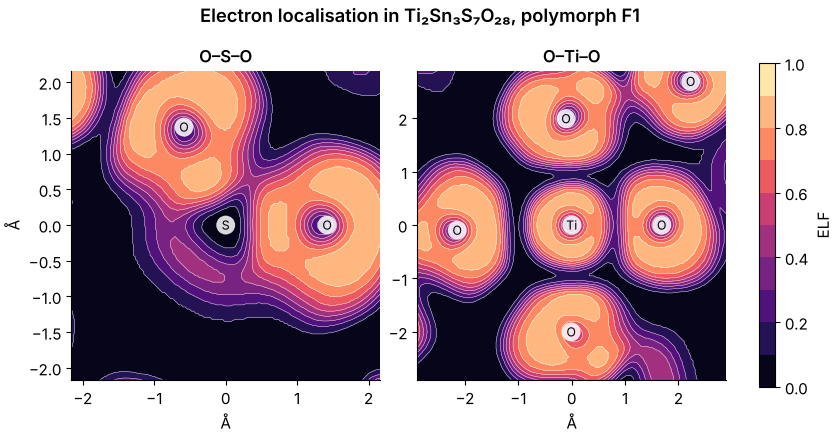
Ordering F1-1 (P1). The electron localisation function of the valence electrons in planes through O–S–O and O–Ti–O. Atoms within 0.35 Å of a plane are labelled, and values inside their cores mean nothing. Any specks or ragged edges where the density is low are numerical noise.

VASP averages an electron's electrostatic energy in the smooth density over a small sphere round each nucleus. Between atoms of one element, a lower energy tends to bind the core electrons more tightly. It isn't a core level, which also feels exchange and correlation, and the true shape of the atom's own shells inside its sphere. So calculated core levels can split by more or less. These are VASP's values in eV, with the atoms in order of atomic number.

```
 average (electrostatic) potential at core
       1-121.3686       2-121.4151       3-121.2238       4-122.0544       5-121.0007
       6-121.6576       7-121.9997       8-121.5446       9-121.4635      10-121.5353
      11-122.1101      12-120.9868      13-121.4965      14-122.1698      15-121.6978
      16-121.5507      17-122.0857      18-122.1422      19-122.2559      20-121.2975
      21-121.9781      22-122.2006      23-121.4116      24-121.6301      25-120.8236
      26-121.2777      27-121.8441      28-121.8930      29-146.2581      30-146.2062
      31-145.8992      32-145.9356      33-146.0251      34-146.4351      35-144.3651
      36-107.4376      37-108.0305      38 -83.9464      39 -82.2733      40 -82.7312
```

| Site | Energy at the core (eV) | Below the element's mean (eV) | Madelung potential of the Bader charges (V) | Of the nominal charges (V) |
| --- | --- | --- | --- | --- |
| Ti1 | -107.438 | -0.30 | -27.10 | -45.25 |
| Ti2 | -108.031 | +0.30 | -24.94 | -43.22 |
| Sn1 | -83.946 | +0.96 | -25.02 | -30.69 |
| Sn2 | -82.273 | -0.71 | -15.68 | -20.69 |
| Sn3 | -82.731 | -0.25 | -18.21 | -22.79 |
| S1 | -146.258 | +0.38 | -43.08 | -66.02 |
| S2 | -146.206 | +0.33 | -46.90 | -73.53 |
| S3 | -145.899 | +0.02 | -46.91 | -70.84 |
| S4 | -145.936 | +0.06 | -47.19 | -71.87 |
| S5 | -146.025 | +0.15 | -44.60 | -70.61 |
| S6 | -146.435 | +0.56 | -44.07 | -68.71 |
| S7 | -144.365 | -1.51 | -26.69 | -52.17 |
| O1 | -121.369 | -0.28 | +19.23 | +27.78 |
| O2 | -121.415 | -0.23 | +20.48 | +32.11 |
| O3 | -121.224 | -0.42 | +22.53 | +37.09 |
| O4 | -122.054 | +0.41 | +23.28 | +35.93 |
| O5 | -121.001 | -0.65 | +19.08 | +29.67 |
| O6 | -121.658 | +0.01 | +18.98 | +28.39 |
| O7 | -122.000 | +0.35 | +22.85 | +26.15 |
| O8 | -121.545 | -0.10 | +22.32 | +35.51 |
| O9 | -121.463 | -0.18 | +20.50 | +30.74 |
| O10 | -121.535 | -0.11 | +18.82 | +28.46 |
| O11 | -122.110 | +0.46 | +23.04 | +34.22 |
| O12 | -120.987 | -0.66 | +21.69 | +35.30 |
| O13 | -121.496 | -0.15 | +20.03 | +31.87 |
| O14 | -122.170 | +0.52 | +23.92 | +36.35 |
| O15 | -121.698 | +0.05 | +20.89 | +30.78 |
| O16 | -121.551 | -0.10 | +20.27 | +32.06 |
| O17 | -122.086 | +0.44 | +20.61 | +25.18 |
| O18 | -122.142 | +0.50 | +25.50 | +33.52 |
| O19 | -122.256 | +0.61 | +23.37 | +28.75 |
| O20 | -121.297 | -0.35 | +19.34 | +29.12 |
| O21 | -121.978 | +0.33 | +23.01 | +29.35 |
| O22 | -122.201 | +0.55 | +23.36 | +34.39 |
| O23 | -121.412 | -0.24 | +21.83 | +32.87 |
| O24 | -121.630 | -0.02 | +20.54 | +31.69 |
| O25 | -120.824 | -0.82 | +11.93 | +21.57 |
| O26 | -121.278 | -0.37 | +17.16 | +21.04 |
| O27 | -121.844 | +0.20 | +14.52 | +37.26 |
| O28 | -121.893 | +0.25 | +14.58 | +37.01 |

The Madelung potentials are Ewald sums over point charges at the other nuclei. A higher one binds electrons more tightly, but it leaves out the atom's own charge and the shapes of its neighbours, so it need not follow small shifts. Their energy, E = ½ Σ qV, is -26.53 eV per atom with the Bader charges and -63.66 with the nominal ones.

### Ordering F1-2 (P1)

The cell has 40 atoms, and these vectors in Å, which fix the axes x, y and z and all fractional coordinates: a₁ = (4.9271, 0.0212, 0.0109); a₂ = (-0.9120, 9.4536, -0.0291); a₃ = (-1.1750, -2.9407, 11.7277). The density is that of r²SCAN+rVV10 in VASP at 600 eV, on a 4×2×2 mesh of k-points, and is tabulated on a grid of 72×144×180 points.

```
       N       E                     dE             d eps       ncg     rms          rms(c)
DAV:   1    -0.388235889940E+03   -0.38824E+03   -0.76965E+00  8136   0.401E+01    0.507E+00
DAV:   2    -0.387868942548E+03    0.36695E+00   -0.16681E+00  8000   0.193E+01    0.330E+00
DAV:   3    -0.387784938435E+03    0.84004E-01   -0.35408E-01  8176   0.816E+00    0.200E+00
DAV:   4    -0.387792100650E+03   -0.71622E-02   -0.16622E-01  8352   0.505E+00    0.667E-01
DAV:   5    -0.387791824632E+03    0.27602E-03   -0.44195E-02  8248   0.265E+00    0.383E-01
DAV:   6    -0.387792686380E+03   -0.86175E-03   -0.11252E-02  8352   0.107E+00    0.124E-01
DAV:   7    -0.387792888613E+03   -0.20223E-03   -0.30788E-03  8352   0.590E-01    0.100E-01
DAV:   8    -0.387792941678E+03   -0.53064E-04   -0.10485E-03  7968   0.335E-01    0.417E-02
DAV:   9    -0.387792936820E+03    0.48575E-05   -0.41795E-04  6536   0.212E-01    0.136E-02
DAV:  10    -0.387792953305E+03   -0.16484E-04   -0.13284E-04  5368   0.136E-01    0.442E-03
DAV:  11    -0.387792956367E+03   -0.30628E-05   -0.44783E-05  4224   0.825E-02
   1 F= -.38779296E+03 E0= -.38779296E+03  d E =-.674622E-49
```

This is critic2's table, with the atoms in order of atomic number. Volumes are in bohr³, each of 0.14818 Å³. The last column has the valence electrons in each basin, and the columns cp, ncp and mult, which label the sites, aren't used. Nor are Pop and Lap, the sums of the whole density and its Laplacian, which the cusps spoil.

```
* Integrated atomic properties
# Integrable properties 1 to 4
# Id   cp   ncp   Name  Z   mult     Volume            Pop             Lap          electrons
  1    1    1      O    8   --   1.03714033E+02  9.31354248E+00 -3.04930631E-01  7.34026628E+00
  2    2    2      O    8   --   1.11120251E+02  9.30451674E+00 -5.58621647E-01  7.33109171E+00
  3    3    3      O    8   --   1.16495364E+02  9.38001938E+00 -3.15626885E+00  7.31285505E+00
  4    4    4      O    8   --   1.07451959E+02  9.34075467E+00 -7.52935232E-01  7.31571583E+00
  5    5    5      O    8   --   1.31500521E+02  9.36383088E+00 -1.01506245E-01  7.33374370E+00
  6    6    6      O    8   --   9.79459381E+01  9.31152832E+00 -2.96473525E-01  7.34966550E+00
  7    7    7      O    8   --   8.92148140E+01  9.30100982E+00 -1.68685449E+00  7.33800475E+00
  8    8    8      O    8   --   1.12863122E+02  9.33788635E+00  5.85956515E-01  7.33821320E+00
  9    9    9      O    8   --   9.73246664E+01  9.37643608E+00 -4.22152986E-01  7.35577814E+00
  10   10   10     O    8   --   1.14653658E+02  9.35895516E+00  7.62738919E-01  7.34630377E+00
  11   11   11     O    8   --   9.90666659E+01  9.34112415E+00  7.75575262E-01  7.31877901E+00
  12   12   12     O    8   --   1.13649917E+02  9.35634541E+00 -5.34766786E-01  7.32737286E+00
  13   13   13     O    8   --   1.07865447E+02  9.33601422E+00  3.30806267E-01  7.31069441E+00
  14   14   14     O    8   --   1.05061269E+02  9.33920250E+00 -6.45147142E-02  7.34006306E+00
  15   15   15     O    8   --   9.56801766E+01  9.31994707E+00  5.53467283E-01  7.32979816E+00
  16   16   16     O    8   --   1.02451635E+02  9.28065615E+00 -1.14185071E-01  7.31575850E+00
  17   17   17     O    8   --   9.98449874E+01  9.25841629E+00  1.14101571E-01  7.29513919E+00
  18   18   18     O    8   --   9.50900585E+01  9.34222572E+00  2.16232867E+00  7.32724002E+00
  19   19   19     O    8   --   1.03628910E+02  9.39032801E+00  7.81007430E-02  7.34133719E+00
  20   20   20     O    8   --   1.09305368E+02  9.33069816E+00 -1.17831788E+00  7.33769802E+00
  21   21   21     O    8   --   1.03089562E+02  9.31681079E+00  2.02547921E-01  7.28120631E+00
  22   22   22     O    8   --   9.01856304E+01  9.33455532E+00 -1.19930375E+00  7.34630123E+00
  23   23   23     O    8   --   9.85424985E+01  9.33874336E+00 -4.44563328E-02  7.35461498E+00
  24   24   24     O    8   --   9.35448732E+01  9.36559067E+00 -5.19554540E-01  7.31496223E+00
  25   25   25     O    8   --   9.90176909E+01  9.01053593E+00  7.58570232E-01  7.01525510E+00
  26   26   26     O    8   --   1.01189299E+02  9.09028108E+00 -8.90200233E-01  7.06918846E+00
  27   27   27     O    8   --   1.29685659E+02  9.19012619E+00  2.23025336E-01  7.20408031E+00
  28   28   28     O    8   --   1.27580936E+02  9.18307774E+00 -1.93995805E+00  7.20393245E+00
  29   29   29     S    16  --   2.59983840E+01  1.34561322E+01  3.40583295E+00  2.11541783E+00
  30   30   30     S    16  --   2.47619314E+01  1.18778081E+01  8.92670212E-01  2.09587732E+00
  31   31   31     S    16  --   2.57483803E+01  1.19038759E+01  3.91715762E-01  2.12085151E+00
  32   32   32     S    16  --   2.51829421E+01  1.20298349E+01  2.04002216E-01  2.10588424E+00
  33   33   33     S    16  --   2.59693799E+01  1.17688469E+01  4.11343363E-01  2.09069179E+00
  34   34   34     S    16  --   2.59847794E+01  1.16160885E+01 -5.74466595E-02  2.10467173E+00
  35   35   35     S    16  --   1.03073197E+02  1.32245085E+01 -3.06958065E-01  3.62092682E+00
  36   36   36     Ti   22  --   4.99295318E+01  2.51287609E+01 -3.60865680E-01  9.64380177E+00
  37   37   37     Ti   22  --   4.80286567E+01  2.58757449E+01  1.64670372E+00  9.62317629E+00
  38   38   38     Sn   50  --   1.52858990E+02  5.60756359E+01  1.37749374E+00  1.24088129E+01
  39   39   39     Sn   50  --   1.55336446E+02  4.66407374E+01 -6.86524682E-01  1.23598633E+01
  40   40   40     Sn   50  --   6.64231394E+01  4.57018124E+01  2.99815356E-01  1.13149661E+01
------------------------------------------------------------------------------------------------
  Sum                            3.68606067E+03  5.45812945E+02 -2.38403741E-12  2.76000001E+02
```

critic2 took 4.7 s, reading the grids included, with 16 threads (Intel(R) Xeon(R) Processor).

The basins hold 276.000 of the cell's 276 valence electrons, and fill 546.22 of its 546.22 Å³. An atom's charge is the valence count that the calculation gives it, less the electrons N in its basin. Its radius is that of a sphere of the basin's volume.

| Site | Atoms | Fractional position | Valence | N | Charge (e) | Volume (Å³) | Radius (Å) |
| --- | --- | --- | --- | --- | --- | --- | --- |
| Ti1 | 1 | 0.516 0.465 0.739 | 12 | 9.644 | +2.356 | 7.40 | 1.21 |
| Ti2 | 1 | 0.335 0.549 0.145 | 12 | 9.623 | +2.377 | 7.12 | 1.19 |
| Sn1 | 1 | 0.155 0.188 0.490 | 14 | 12.409 | +1.591 | 22.65 | 1.76 |
| Sn2 | 1 | 0.729 0.016 0.900 | 14 | 12.360 | +1.640 | 23.02 | 1.76 |
| Sn3 | 1 | 0.112 0.634 0.414 | 14 | 11.315 | +2.685 | 9.84 | 1.33 |
| S1 | 1 | 0.611 0.827 0.355 | 6 | 2.115 | +3.885 | 3.85 | 0.97 |
| S2 | 1 | 0.310 0.280 0.929 | 6 | 2.096 | +3.904 | 3.67 | 0.96 |
| S3 | 1 | 0.055 0.678 0.696 | 6 | 2.121 | +3.879 | 3.82 | 0.97 |
| S4 | 1 | 0.720 0.146 0.664 | 6 | 2.106 | +3.894 | 3.73 | 0.96 |
| S5 | 1 | 0.838 0.649 0.006 | 6 | 2.091 | +3.909 | 3.85 | 0.97 |
| S6 | 1 | 0.578 0.407 0.353 | 6 | 2.105 | +3.895 | 3.85 | 0.97 |
| S7 | 1 | 0.146 0.029 0.163 | 6 | 3.621 | +2.379 | 15.27 | 1.54 |
| O1 | 1 | 0.587 0.241 0.952 | 6 | 7.340 | -1.340 | 15.37 | 1.54 |
| O2 | 1 | 0.172 0.689 0.587 | 6 | 7.331 | -1.331 | 16.47 | 1.58 |
| O3 | 1 | 0.705 0.971 0.350 | 6 | 7.313 | -1.313 | 17.26 | 1.60 |
| O4 | 1 | 0.348 0.824 0.410 | 6 | 7.316 | -1.316 | 15.92 | 1.56 |
| O5 | 1 | 0.988 0.817 0.755 | 6 | 7.334 | -1.334 | 19.49 | 1.67 |
| O6 | 1 | 0.116 0.148 0.881 | 6 | 7.350 | -1.350 | 14.51 | 1.51 |
| O7 | 1 | 0.672 0.552 0.060 | 6 | 7.338 | -1.338 | 13.22 | 1.47 |
| O8 | 1 | 0.487 0.259 0.353 | 6 | 7.338 | -1.338 | 16.72 | 1.59 |
| O9 | 1 | 0.545 0.127 0.555 | 6 | 7.356 | -1.356 | 14.42 | 1.51 |
| O10 | 1 | 0.601 0.047 0.728 | 6 | 7.346 | -1.346 | 16.99 | 1.59 |
| O11 | 1 | 0.874 0.440 0.405 | 6 | 7.319 | -1.319 | 14.68 | 1.52 |
| O12 | 1 | 0.793 0.800 0.043 | 6 | 7.327 | -1.327 | 16.84 | 1.59 |
| O13 | 1 | 0.282 0.632 0.766 | 6 | 7.311 | -1.311 | 15.98 | 1.56 |
| O14 | 1 | 0.804 0.765 0.430 | 6 | 7.340 | -1.340 | 15.57 | 1.55 |
| O15 | 1 | 0.309 0.379 0.851 | 6 | 7.330 | -1.330 | 14.18 | 1.50 |
| O16 | 1 | 0.813 0.564 0.664 | 6 | 7.316 | -1.316 | 15.18 | 1.54 |
| O17 | 1 | 0.215 0.357 0.038 | 6 | 7.295 | -1.295 | 14.80 | 1.52 |
| O18 | 1 | 0.567 0.727 0.240 | 6 | 7.327 | -1.327 | 14.09 | 1.50 |
| O19 | 1 | 0.558 0.432 0.238 | 6 | 7.341 | -1.341 | 15.36 | 1.54 |
| O20 | 1 | 0.997 0.115 0.640 | 6 | 7.338 | -1.338 | 16.20 | 1.57 |
| O21 | 1 | 0.138 0.637 0.040 | 6 | 7.281 | -1.281 | 15.28 | 1.54 |
| O22 | 1 | 0.434 0.513 0.431 | 6 | 7.346 | -1.346 | 13.36 | 1.47 |
| O23 | 1 | 0.785 0.592 0.883 | 6 | 7.355 | -1.355 | 14.60 | 1.52 |
| O24 | 1 | 0.738 0.300 0.733 | 6 | 7.315 | -1.315 | 13.86 | 1.49 |
| O25 | 1 | 0.313 0.383 0.616 | 6 | 7.015 | -1.015 | 14.67 | 1.52 |
| O26 | 1 | 0.102 0.570 0.245 | 6 | 7.069 | -1.069 | 14.99 | 1.53 |
| O27 | 1 | 0.938 0.119 0.140 | 6 | 7.204 | -1.204 | 19.22 | 1.66 |
| O28 | 1 | 0.336 0.998 0.080 | 6 | 7.204 | -1.204 | 18.91 | 1.65 |

For an error bar the charges were found again in r²SCAN with lighter settings: 500 eV, a 3×2×1 mesh, a grid of 60×120×144 points and no rVV10.

```
* Integrated atomic properties
# Integrable properties 1 to 4
# Id   cp   ncp   Name  Z   mult     Volume            Pop             Lap          electrons
  1    1    1      O    8   --   1.03707000E+02  9.47038227E+00  4.42107749E-01  7.33292867E+00
  2    2    2      O    8   --   1.10565697E+02  9.25028791E+00  9.01386517E-01  7.32125241E+00
  3    3    3      O    8   --   1.16543198E+02  9.22149998E+00  2.96915177E-01  7.30311444E+00
  4    4    4      O    8   --   1.07736235E+02  9.66690822E+00  5.95966199E-02  7.30850909E+00
  5    5    5      O    8   --   1.31479210E+02  9.29962177E+00  7.33370475E-01  7.32366641E+00
  6    6    6      O    8   --   9.78651407E+01  9.51165497E+00  5.75173870E-02  7.34120292E+00
  7    7    7      O    8   --   8.90371731E+01  9.26050055E+00  8.17152578E-01  7.33026763E+00
  8    8    8      O    8   --   1.13029981E+02  9.42510243E+00  3.24385727E-01  7.32920495E+00
  9    9    9      O    8   --   9.70146254E+01  9.38601490E+00  1.32300620E-01  7.34548713E+00
  10   10   10     O    8   --   1.14468707E+02  9.38045382E+00 -2.61721648E-01  7.33727752E+00
  11   11   11     O    8   --   9.92294481E+01  9.23748663E+00 -4.07865331E-01  7.31143792E+00
  12   12   12     O    8   --   1.13784782E+02  9.30746730E+00 -2.44836098E+00  7.31902027E+00
  13   13   13     O    8   --   1.07842013E+02  9.35242787E+00  1.29677191E-01  7.30356376E+00
  14   14   14     O    8   --   1.04959785E+02  9.45494620E+00 -9.80781005E-02  7.33332348E+00
  15   15   15     O    8   --   9.54679221E+01  9.21826696E+00 -1.87127557E-01  7.32035790E+00
  16   16   16     O    8   --   1.02556180E+02  9.25835486E+00 -4.35075570E-01  7.30864931E+00
  17   17   17     O    8   --   9.97774027E+01  9.27439460E+00 -1.55651481E-01  7.28522033E+00
  18   18   18     O    8   --   9.47322029E+01  9.28316596E+00 -9.66042839E-04  7.31618086E+00
  19   19   19     O    8   --   1.03344479E+02  9.26799767E+00 -1.73930268E+00  7.33084228E+00
  20   20   20     O    8   --   1.09180361E+02  9.40938276E+00 -8.24836284E-01  7.33032085E+00
  21   21   21     O    8   --   1.03086160E+02  9.21379950E+00  1.27850268E+00  7.27454452E+00
  22   22   22     O    8   --   9.01029946E+01  9.39747131E+00  2.74671684E-01  7.34007177E+00
  23   23   23     O    8   --   9.80582099E+01  9.67846654E+00 -9.91810050E-01  7.34296304E+00
  24   24   24     O    8   --   9.35974719E+01  9.25897289E+00 -2.32158227E-01  7.30787974E+00
  25   25   25     O    8   --   9.88706282E+01  9.07314423E+00 -4.00514320E-01  7.01065653E+00
  26   26   26     O    8   --   1.00893603E+02  9.04100142E+00  3.78377426E-01  7.06425225E+00
  27   27   27     O    8   --   1.29341582E+02  9.20617859E+00 -4.40825048E-02  7.19716234E+00
  28   28   28     O    8   --   1.27721736E+02  9.16362370E+00 -8.78155812E-01  7.19620452E+00
  29   29   29     S    16  --   2.64227946E+01  1.18922860E+01 -1.67108054E-01  2.15047625E+00
  30   30   30     S    16  --   2.51811350E+01  1.16649940E+01  5.08483826E-01  2.13081677E+00
  31   31   31     S    16  --   2.61654037E+01  1.19028985E+01  1.20145584E-01  2.15502852E+00
  32   32   32     S    16  --   2.55494577E+01  1.15486408E+01  3.82050526E-01  2.13914102E+00
  33   33   33     S    16  --   2.64073808E+01  1.28644860E+01  1.90014411E+00  2.12421249E+00
  34   34   34     S    16  --   2.64238710E+01  1.23757358E+01  1.35628614E+00  2.13875068E+00
  35   35   35     S    16  --   1.02875037E+02  1.29684432E+01  1.45269141E-01  3.63454393E+00
  36   36   36     Ti   22  --   5.00812558E+01  1.90562089E+01 -2.39840891E-01  9.64828585E+00
  37   37   37     Ti   22  --   4.81427464E+01  2.24010804E+01 -1.07720992E+00  9.62820022E+00
  38   38   38     Sn   50  --   1.52826728E+02  4.53720400E+01 -1.26383538E-01  1.24084329E+01
  39   39   39     Sn   50  --   1.55382187E+02  4.68136806E+01  1.50613022E+00  1.23602464E+01
  40   40   40     Sn   50  --   6.66087397E+01  4.54186611E+01 -1.02822239E+00  1.13162993E+01
------------------------------------------------------------------------------------------------
  Sum                            3.68606067E+03  5.25248131E+02 -1.91890948E-12  2.75999997E+02
```

critic2 took 3.7 s, reading the grids included, with 16 threads (AMD EPYC).

Then they were found with those settings in the hybrid HSE06.

```
       N       E                     dE             d eps       ncg     rms          rms(c)
DAV:   1    -0.335825425140E+03   -0.33583E+03   -0.49970E+00  2416   0.235E+01    0.192E+00
DAV:   2    -0.335826269394E+03   -0.84425E-03   -0.54918E-01  2488   0.748E+00    0.138E+00
DAV:   3    -0.335826393193E+03   -0.12380E-03   -0.13463E-01  2416   0.410E+00    0.113E+00
DAV:   4    -0.335831588337E+03   -0.51951E-02   -0.39553E-02  2276   0.230E+00    0.898E-01
DAV:   5    -0.335831611651E+03   -0.23314E-04   -0.16239E-02  2016   0.129E+00    0.644E-01
DAV:   6    -0.335832462054E+03   -0.85040E-03   -0.57976E-03  1376   0.901E-01    0.481E-01
DAV:   7    -0.335832664798E+03   -0.20274E-03   -0.13845E-03   916   0.640E-01    0.362E-01
DAV:   8    -0.335832721585E+03   -0.56787E-04   -0.83051E-04   864   0.549E-01    0.272E-01
DAV:   9    -0.335832791054E+03   -0.69469E-04   -0.75393E-04   840   0.490E-01    0.205E-01
DAV:  10    -0.335832852355E+03   -0.61301E-04   -0.64661E-04   788   0.463E-01    0.154E-01
DAV:  11    -0.335832906385E+03   -0.54030E-04   -0.58546E-04   776   0.436E-01    0.115E-01
DAV:  12    -0.335832958019E+03   -0.51634E-04   -0.52172E-04   744   0.401E-01    0.870E-02
DAV:  13    -0.335833002828E+03   -0.44809E-04   -0.45439E-04   720   0.399E-01    0.651E-02
DAV:  14    -0.335833046563E+03   -0.43735E-04   -0.42891E-04   712   0.357E-01
   1 F= -.33583305E+03 E0= -.33583305E+03  d E =-.559609E-20
```

```
* Integrated atomic properties
# Integrable properties 1 to 4
# Id   cp   ncp   Name  Z   mult     Volume            Pop             Lap          electrons
  1    1    1      O    8   --   1.03827862E+02  9.47844542E+00  4.21359890E-01  7.34031928E+00
  2    2    2      O    8   --   1.10644815E+02  9.25489449E+00  8.85017122E-01  7.32560077E+00
  3    3    3      O    8   --   1.16957467E+02  9.23048244E+00  2.85381681E-01  7.31258305E+00
  4    4    4      O    8   --   1.07924950E+02  9.67247669E+00  8.27342514E-02  7.31458846E+00
  5    5    5      O    8   --   1.31830265E+02  9.30859589E+00  7.42198833E-01  7.33196648E+00
  6    6    6      O    8   --   9.79763272E+01  9.51827003E+00  8.88701243E-02  7.34725959E+00
  7    7    7      O    8   --   8.90819952E+01  9.27378054E+00  8.48779087E-01  7.34313023E+00
  8    8    8      O    8   --   1.13319696E+02  9.43429295E+00  3.43769202E-01  7.33871528E+00
  9    9    9      O    8   --   9.71099085E+01  9.39337968E+00  1.25148333E-01  7.35253478E+00
  10   10   10     O    8   --   1.14747298E+02  9.38770238E+00 -2.40799858E-01  7.34383781E+00
  11   11   11     O    8   --   9.94346873E+01  9.24344060E+00 -4.21525258E-01  7.31756197E+00
  12   12   12     O    8   --   1.14130436E+02  9.32097689E+00 -2.26106617E+00  7.33222709E+00
  13   13   13     O    8   --   1.08128729E+02  9.36762780E+00  1.44158218E-01  7.31812307E+00
  14   14   14     O    8   --   1.05131342E+02  9.45923797E+00 -1.13413659E-01  7.33795962E+00
  15   15   15     O    8   --   9.55979843E+01  9.23175906E+00 -1.63924951E-01  7.33307377E+00
  16   16   16     O    8   --   1.02750495E+02  9.27248858E+00 -4.24324147E-01  7.32223153E+00
  17   17   17     O    8   --   9.98893022E+01  9.28850105E+00 -1.05328428E-01  7.29891975E+00
  18   18   18     O    8   --   9.48827585E+01  9.29553773E+00  1.71628661E-02  7.32871111E+00
  19   19   19     O    8   --   1.03434516E+02  9.27906612E+00 -1.77792632E+00  7.34184760E+00
  20   20   20     O    8   --   1.09464918E+02  9.41749369E+00 -8.11779030E-01  7.33798296E+00
  21   21   21     O    8   --   1.03298352E+02  9.23023271E+00  1.26964600E+00  7.29079624E+00
  22   22   22     O    8   --   9.01289693E+01  9.40208276E+00  2.55543764E-01  7.34480732E+00
  23   23   23     O    8   --   9.81286581E+01  9.69015799E+00 -1.00235980E+00  7.35431114E+00
  24   24   24     O    8   --   9.37696282E+01  9.27356072E+00 -2.08084046E-01  7.32176108E+00
  25   25   25     O    8   --   9.91979751E+01  9.09394275E+00 -3.50419331E-01  7.03161784E+00
  26   26   26     O    8   --   1.01184581E+02  9.06241277E+00  2.93343375E-01  7.08602335E+00
  27   27   27     O    8   --   1.30143840E+02  9.22229282E+00 -4.86105201E-02  7.21341556E+00
  28   28   28     O    8   --   1.28527948E+02  9.17901310E+00 -8.74206461E-01  7.21167429E+00
  29   29   29     S    16  --   2.60922700E+01  1.18802455E+01 -1.65993753E-01  2.13889810E+00
  30   30   30     S    16  --   2.49109477E+01  1.16544711E+01  5.11051381E-01  2.12048367E+00
  31   31   31     S    16  --   2.58488527E+01  1.18908976E+01  1.20043951E-01  2.14326365E+00
  32   32   32     S    16  --   2.52652791E+01  1.15384419E+01  3.87246768E-01  2.12919410E+00
  33   33   33     S    16  --   2.60433755E+01  1.28523893E+01  1.92090105E+00  2.11244954E+00
  34   34   34     S    16  --   2.60741639E+01  1.23639792E+01  1.37414349E+00  2.12744105E+00
  35   35   35     S    16  --   1.01641233E+02  1.29326294E+01  1.50872817E-01  3.59997020E+00
  36   36   36     Ti   22  --   4.95302615E+01  1.89841282E+01 -2.86413559E-01  9.57635048E+00
  37   37   37     Ti   22  --   4.75772083E+01  2.23236251E+01 -1.05393528E+00  9.55083243E+00
  38   38   38     Sn   50  --   1.51961398E+02  4.53518192E+01 -1.65054418E-01  1.23890432E+01
  39   39   39     Sn   50  --   1.54231379E+02  4.67906508E+01  1.24925121E+00  1.23372589E+01
  40   40   40     Sn   50  --   6.62385972E+01  4.54027790E+01 -1.04145843E+00  1.13012308E+01
------------------------------------------------------------------------------------------------
  Sum                            3.68606067E+03  5.25248202E+02 -3.13260529E-12  2.75999997E+02
```

The error bar is the root of the sum of the squares of the two changes in each element's mean. It covers the settings and the choice between these two functionals, and not the choice of how to divide space.

| Element | First run (e) | Lighter settings (e) | HSE06 (e) | ± |
| --- | --- | --- | --- | --- |
| Ti | +2.366 | +2.362 | +2.436 | 0.075 |
| Sn | +1.972 | +1.972 | +1.991 | 0.019 |
| S | +3.678 | +3.647 | +3.661 | 0.034 |
| O | -1.300 | -1.292 | -1.303 | 0.014 |

Hirshfeld's rule divides space otherwise. It shares the density at each point among the atoms in proportion to their free, neutral densities, and usually gives smaller charges. Here it was applied to the smooth valence density of the first run.

```
* Integrated atomic properties
# Integrable properties 1 to 4
# Id   cp   ncp   Name  Z   mult     Volume            Pop             Lap          electrons
  1    1    1      O    8   --   6.95366114E+01  8.20682885E+00 -2.22376084E+00  6.22353506E+00
  2    2    2      O    8   --   7.05380918E+01  8.20651954E+00 -2.35690213E+00  6.22290314E+00
  3    3    3      O    8   --   8.07979173E+01  8.31201805E+00 -1.86871040E+00  6.23438331E+00
  4    4    4      O    8   --   6.95830159E+01  8.24792708E+00 -2.28629234E+00  6.21323015E+00
  5    5    5      O    8   --   8.46147049E+01  8.28587679E+00 -2.00395525E+00  6.24577917E+00
  6    6    6      O    8   --   6.48426581E+01  8.20270319E+00 -2.29715820E+00  6.23091635E+00
  7    7    7      O    8   --   5.95716417E+01  8.19509678E+00 -2.31407689E+00  6.22469757E+00
  8    8    8      O    8   --   7.50433602E+01  8.23931064E+00 -2.09795821E+00  6.22954596E+00
  9    9    9      O    8   --   6.36452616E+01  8.25695637E+00 -2.34866156E+00  6.22625303E+00
  10   10   10     O    8   --   7.58660881E+01  8.24958193E+00 -2.23612269E+00  6.22678235E+00
  11   11   11     O    8   --   6.41191862E+01  8.24142541E+00 -2.37380028E+00  6.20920574E+00
  12   12   12     O    8   --   7.61865077E+01  8.29039945E+00 -2.00995126E+00  6.25165377E+00
  13   13   13     O    8   --   6.95391606E+01  8.25784161E+00 -2.26341547E+00  6.22541693E+00
  14   14   14     O    8   --   6.77834811E+01  8.23236217E+00 -2.33432918E+00  6.22322470E+00
  15   15   15     O    8   --   6.25835624E+01  8.21207265E+00 -2.30219268E+00  6.21437560E+00
  16   16   16     O    8   --   6.64587615E+01  8.19710148E+00 -2.28055093E+00  6.22491292E+00
  17   17   17     O    8   --   6.66982034E+01  8.19147635E+00 -2.23768570E+00  6.22112857E+00
  18   18   18     O    8   --   6.25539599E+01  8.24487859E+00 -2.26972724E+00  6.22219973E+00
  19   19   19     O    8   --   6.76154068E+01  8.26898353E+00 -2.29147544E+00  6.21183018E+00
  20   20   20     O    8   --   7.33722779E+01  8.22892034E+00 -2.17768375E+00  6.22600237E+00
  21   21   21     O    8   --   6.72669181E+01  8.27262826E+00 -2.25287918E+00  6.23046180E+00
  22   22   22     O    8   --   5.99107948E+01  8.21160188E+00 -2.39368949E+00  6.21333194E+00
  23   23   23     O    8   --   6.36929464E+01  8.22433280E+00 -2.30571247E+00  6.23205568E+00
  24   24   24     O    8   --   6.15665841E+01  8.28331130E+00 -2.29317566E+00  6.22550035E+00
  25   25   25     O    8   --   6.46193084E+01  8.33538834E+00 -1.80718913E+00  6.33824958E+00
  26   26   26     O    8   --   6.41964167E+01  8.36442863E+00 -1.88753122E+00  6.34073607E+00
  27   27   27     O    8   --   9.07938095E+01  8.17604264E+00 -1.85614725E+00  6.18049412E+00
  28   28   28     O    8   --   8.71388881E+01  8.16883038E+00 -1.85802330E+00  6.18004475E+00
  29   29   29     S    16  --   1.05773837E+02  1.68154407E+01  5.55172408E+00  5.50964247E+00
  30   30   30     S    16  --   9.74190060E+01  1.52350488E+01  5.68621493E+00  5.48828089E+00
  31   31   31     S    16  --   1.10391157E+02  1.52357892E+01  5.68808950E+00  5.48743923E+00
  32   32   32     S    16  --   1.00499926E+02  1.53974412E+01  5.64505967E+00  5.50850889E+00
  33   33   33     S    16  --   1.04507355E+02  1.51377352E+01  5.67447174E+00  5.49549337E+00
  34   34   34     S    16  --   1.02883309E+02  1.49766504E+01  5.63545223E+00  5.50040105E+00
  35   35   35     S    16  --   1.63480970E+02  1.51518813E+01  3.33458889E+00  5.56777038E+00
  36   36   36     Ti   22  --   1.55488266E+02  2.69109723E+01  5.51079976E+00  1.14183386E+01
  37   37   37     Ti   22  --   1.55657933E+02  2.76778152E+01  5.54816072E+00  1.14163710E+01
  38   38   38     Sn   50  --   2.29832938E+02  5.71414220E+01  3.62015276E+00  1.34798122E+01
  39   39   39     Sn   50  --   2.43195775E+02  4.76831876E+01  3.70590136E+00  1.34059624E+01
  40   40   40     Sn   50  --   1.66794670E+02  4.76447165E+01  5.62814251E+00  1.32731296E+01
------------------------------------------------------------------------------------------------
  Sum                            3.68606067E+03  5.45812945E+02 -5.48757484E-10  2.76000001E+02
```

critic2 took 10.9 s, reading the grids included, with 16 threads (Intel(R) Xeon(R) Processor).

| Element | Valence | Mean N | Hirshfeld charge (e) | Bader charge (e) |
| --- | --- | --- | --- | --- |
| Ti | 12 | 11.417 | +0.583 | +2.366 |
| Sn | 14 | 13.386 | +0.614 | +1.972 |
| S | 6 | 5.508 | +0.492 | +3.678 |
| O | 6 | 6.230 | -0.230 | -1.300 |

The nominal charges are oxidation states that were assumed with the composition, and not calculated, so they need not be this structure's. Against them the mean Bader charges are Ti +2.37 for +4 (59%), Sn +1.97 for +2 (99%), S +3.68 for +6 (61%) and O -1.30 for -2 (65%).

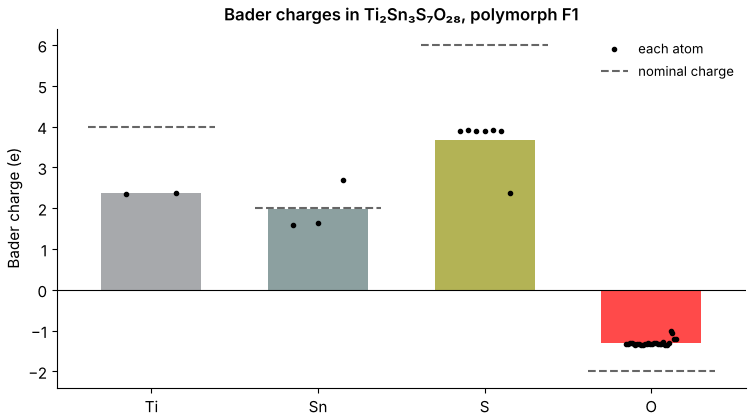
Ordering F1-2 (P1). The Bader charge of each atom (dots) and each element's mean (bars), with the assumed nominal charges (dashed).

Neighbours are pairs with no third atom in the sphere that they span, and within 1.2 times either atom's nearest distance, with each distance scaled by the two covalent radii. A contact with under a fifth of the density of the densest one between the same elements is left out, as is one whose line dips twice. Along each pair's straight line the density of all electrons was interpolated, and its least value found. That lies close to the bond critical point of an unbent bond. It is low where closed shells touch, and higher where electrons are shared. Its place divides the distance into two radii.

| Pair | Distance (Å) | In the cell | Least density (e/Å³) | First radius (Å) | Second radius (Å) |
| --- | --- | --- | --- | --- | --- |
| S1–O3 | 1.419 | 1 | 2.344 | 0.57 | 0.85 |
| S3–O5 | 1.433 | 1 | 2.273 | 0.57 | 0.86 |
| S6–O8 | 1.437 | 1 | 2.267 | 0.57 | 0.86 |
| S5–O12 | 1.438 | 1 | 2.257 | 0.58 | 0.86 |
| S7–O28 | 1.439 | 1 | 2.160 | 0.58 | 0.86 |
| S7–O27 | 1.444 | 1 | 2.144 | 0.58 | 0.87 |
| S5–O23 | 1.464 | 1 | 2.123 | 0.59 | 0.88 |
| S2–O1 | 1.465 | 1 | 2.132 | 0.59 | 0.88 |
| S6–O19 | 1.465 | 1 | 2.116 | 0.59 | 0.88 |
| S4–O10 | 1.466 | 1 | 2.120 | 0.59 | 0.88 |
| S4–O20 | 1.468 | 1 | 2.132 | 0.59 | 0.88 |
| S2–O6 | 1.469 | 1 | 2.101 | 0.59 | 0.88 |
| S1–O18 | 1.476 | 1 | 2.063 | 0.59 | 0.89 |
| S4–O9 | 1.476 | 1 | 2.071 | 0.59 | 0.89 |
| S2–O15 | 1.480 | 1 | 2.046 | 0.59 | 0.89 |
| S5–O7 | 1.480 | 1 | 2.050 | 0.59 | 0.89 |
| S3–O16 | 1.490 | 1 | 2.016 | 0.60 | 0.89 |
| S3–O13 | 1.494 | 1 | 2.009 | 0.60 | 0.90 |
| S2–O17 | 1.495 | 1 | 1.999 | 0.60 | 0.90 |
| S4–O24 | 1.495 | 1 | 1.994 | 0.60 | 0.90 |
| S6–O22 | 1.498 | 1 | 1.971 | 0.60 | 0.90 |
| S1–O14 | 1.507 | 1 | 1.933 | 0.60 | 0.90 |
| S6–O11 | 1.508 | 1 | 1.957 | 0.60 | 0.90 |
| S1–O4 | 1.510 | 1 | 1.947 | 0.60 | 0.91 |
| S3–O2 | 1.515 | 1 | 1.885 | 0.61 | 0.91 |
| S5–O21 | 1.520 | 1 | 1.894 | 0.61 | 0.91 |
| Ti1–O25 | 1.692 | 1 | 1.435 | 0.86 | 0.83 |
| Ti2–O26 | 1.746 | 1 | 1.225 | 0.89 | 0.86 |
| Ti2–O21 | 1.917 | 1 | 0.746 | 0.96 | 0.96 |
| Ti2–O17 | 1.969 | 1 | 0.650 | 0.98 | 0.98 |
| Ti1–O24 | 1.988 | 1 | 0.610 | 0.99 | 0.99 |
| Ti2–O18 | 2.001 | 1 | 0.579 | 1.00 | 1.00 |
| Ti1–O13 | 2.025 | 1 | 0.559 | 1.01 | 1.01 |
| Ti2–O7 | 2.039 | 1 | 0.529 | 1.02 | 1.02 |
| Ti1–O15 | 2.047 | 1 | 0.503 | 1.02 | 1.02 |
| Ti1–O16 | 2.068 | 1 | 0.487 | 1.03 | 1.03 |
| Ti2–O19 | 2.075 | 1 | 0.475 | 1.04 | 1.04 |
| Ti1–O23 | 2.127 | 1 | 0.412 | 1.06 | 1.06 |
| Sn3–O26 | 1.996 | 1 | 0.779 | 1.02 | 0.98 |
| Sn3–O2 | 2.026 | 1 | 0.687 | 1.03 | 0.99 |
| Sn3–O14 | 2.045 | 1 | 0.659 | 1.04 | 1.00 |
| Sn3–O11 | 2.064 | 1 | 0.651 | 1.05 | 1.01 |
| Sn3–O22 | 2.064 | 1 | 0.629 | 1.05 | 1.01 |
| Sn3–O4 | 2.073 | 1 | 0.640 | 1.06 | 1.02 |
| Sn1–O25 | 2.133 | 1 | 0.555 | 1.09 | 1.05 |
| Sn1–O9 | 2.191 | 1 | 0.463 | 1.12 | 1.07 |
| Sn2–O10 | 2.222 | 1 | 0.443 | 1.13 | 1.09 |
| Sn2–O6 | 2.251 | 1 | 0.399 | 1.15 | 1.10 |
| Sn2–O1 | 2.276 | 1 | 0.395 | 1.16 | 1.12 |
| Sn1–O20 | 2.279 | 1 | 0.402 | 1.16 | 1.12 |

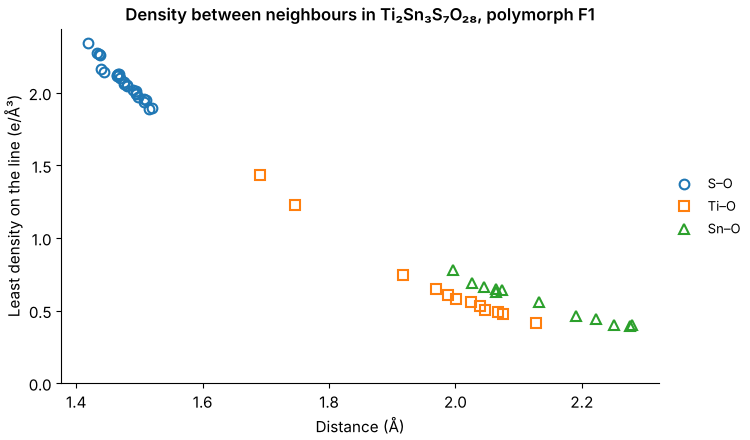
Ordering F1-2 (P1). The least electron density on the straight line between each pair of neighbours, against their distance.

This is the density in e/Å³ along the densest contact of each pair of elements, against the share of the way from the first atom to the second.

| Share | S–O, 1.42 Å | Ti–O, 1.69 Å | Sn–O, 2.00 Å |
| --- | --- | --- | --- |
| 0.15 | 55.6 | 21.4 | 34.4 |
| 0.20 | 21.4 | 10.6 | 22.5 |
| 0.25 | 8.18 | 8.15 | 12.7 |
| 0.30 | 3.79 | 5.69 | 6.17 |
| 0.35 | 2.56 | 3.67 | 2.93 |
| 0.40 | 2.34 | 2.38 | 1.52 |
| 0.45 | 2.42 | 1.7 | 0.954 |
| 0.50 | 2.61 | 1.45 | 0.785 |
| 0.55 | 2.88 | 1.51 | 0.827 |
| 0.60 | 3.25 | 1.83 | 1.03 |
| 0.65 | 3.76 | 2.4 | 1.43 |
| 0.70 | 4.41 | 3.27 | 2.07 |
| 0.75 | 5.2 | 4.46 | 3.06 |
| 0.80 | 6.21 | 5.92 | 4.45 |
| 0.85 | 9.83 | 8.01 | 6.2 |

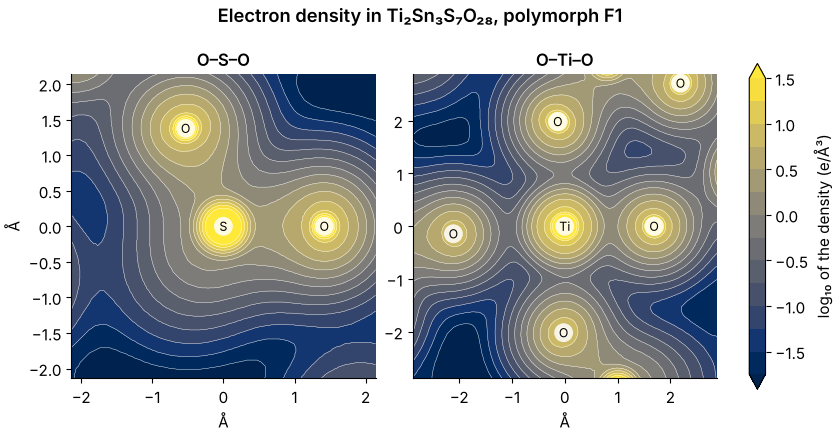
Ordering F1-2 (P1). The density of all electrons in planes through O–S–O and O–Ti–O, with contours a quarter of a decade apart. Atoms within 0.35 Å of a plane are labelled.

The electron localisation function, ELF, is near 1 where electrons pair, 0.5 in a uniform gas, and near 0 between closed shells. It was found from the smooth valence orbitals on a grid of 30×60×80 points, so it is only qualitative near a nucleus, and means nothing inside the cores. These are its values along the same lines.

| Share | S–O | Ti–O | Sn–O |
| --- | --- | --- | --- |
| 0.25 | 0.43 | 0.79 | 0.04 |
| 0.30 | 0.60 | 0.76 | 0.10 |
| 0.35 | 0.71 | 0.66 | 0.18 |
| 0.40 | 0.78 | 0.47 | 0.24 |
| 0.45 | 0.81 | 0.31 | 0.26 |
| 0.50 | 0.82 | 0.29 | 0.30 |
| 0.55 | 0.82 | 0.42 | 0.44 |
| 0.60 | 0.80 | 0.63 | 0.65 |
| 0.65 | 0.75 | 0.76 | 0.78 |
| 0.70 | 0.68 | 0.80 | 0.83 |
| 0.75 | 0.56 | 0.77 | 0.81 |

| Pair | Mean ELF where the density is least |
| --- | --- |
| S–O | 0.81 |
| Ti–O | 0.18 |
| Sn–O | 0.23 |

Its maxima above 0.6 that lie over 0.45 Å from every nucleus mark bonding pairs, lone pairs, or the closed outer shell of an anion or a cation. One this close to a heavy atom can lie inside its core. In a void with almost no density the function is unreliable. Those over 0.5 Å beyond the nearest atom's covalent radius aren't listed. This is the highest beside each site.

| Nearest site | ELF | Fractional position | Distance (Å) | Next nearest | Its distance (Å) |
| --- | --- | --- | --- | --- | --- |
| S7 | 0.99 | 0.167 0.000 0.225 | 0.85 | O28 | 2.01 |
| O28 | 0.90 | 0.333 0.017 0.038 | 0.59 | S7 | 1.85 |
| O27 | 0.90 | 0.933 0.150 0.100 | 0.63 | S7 | 1.87 |
| O4 | 0.89 | 0.267 0.867 0.400 | 0.62 | S1 | 1.87 |
| O11 | 0.89 | 0.900 0.417 0.450 | 0.64 | S6 | 1.86 |
| O14 | 0.89 | 0.767 0.767 0.475 | 0.59 | S1 | 1.82 |
| O13 | 0.89 | 0.300 0.667 0.812 | 0.58 | S3 | 1.80 |
| O22 | 0.89 | 0.433 0.500 0.475 | 0.58 | S6 | 1.79 |
| O2 | 0.89 | 0.267 0.733 0.600 | 0.58 | S3 | 1.77 |
| O1 | 0.89 | 0.667 0.283 0.988 | 0.60 | S2 | 1.83 |
| O20 | 0.89 | 0.067 0.100 0.675 | 0.57 | S4 | 1.80 |
| O10 | 0.89 | 0.567 0.983 0.700 | 0.62 | S4 | 1.82 |
| O16 | 0.89 | 0.800 0.533 0.612 | 0.61 | S3 | 1.81 |
| O21 | 0.89 | 0.200 0.633 0.000 | 0.59 | S5 | 1.81 |
| O18 | 0.89 | 0.667 0.733 0.212 | 0.63 | S1 | 1.81 |
| O24 | 0.89 | 0.833 0.317 0.775 | 0.64 | S4 | 1.85 |
| O19 | 0.89 | 0.633 0.400 0.212 | 0.57 | S6 | 1.74 |
| O17 | 0.89 | 0.167 0.317 0.062 | 0.59 | S2 | 1.80 |
| O9 | 0.89 | 0.533 0.067 0.525 | 0.59 | S4 | 1.80 |
| O6 | 0.89 | 0.167 0.100 0.850 | 0.61 | S2 | 1.80 |
| O15 | 0.88 | 0.200 0.400 0.850 | 0.59 | S2 | 1.74 |
| O8 | 0.88 | 0.567 0.217 0.338 | 0.60 | S6 | 1.76 |
| O7 | 0.88 | 0.667 0.483 0.038 | 0.64 | S5 | 1.86 |
| O3 | 0.88 | 0.767 0.017 0.388 | 0.58 | S1 | 1.83 |
| O23 | 0.88 | 0.867 0.633 0.862 | 0.64 | S5 | 1.74 |
| O5 | 0.88 | 0.933 0.850 0.725 | 0.59 | S3 | 1.76 |
| O12 | 0.88 | 0.700 0.817 0.075 | 0.64 | S5 | 1.83 |
| O26 | 0.86 | 0.000 0.533 0.225 | 0.58 | Ti2 | 2.01 |
| O25 | 0.86 | 0.233 0.417 0.600 | 0.58 | Ti1 | 2.02 |
| Ti2 | 0.85 | 0.400 0.533 0.175 | 0.52 | O19 | 1.58 |
| Ti1 | 0.85 | 0.433 0.450 0.750 | 0.46 | O25 | 1.63 |
| S3 | 0.85 | 0.167 0.650 0.725 | 0.73 | O13 | 0.78 |
| S4 | 0.84 | 0.667 0.100 0.700 | 0.73 | O10 | 0.74 |
| S6 | 0.83 | 0.567 0.433 0.300 | 0.74 | O19 | 0.75 |
| S2 | 0.83 | 0.433 0.250 0.938 | 0.70 | O1 | 0.78 |
| Sn1 | 0.78 | 0.000 0.183 0.375 | 1.51 | O3 | 2.31 |
| Sn2 | 0.76 | 0.533 0.883 0.888 | 1.48 | O12 | 2.50 |

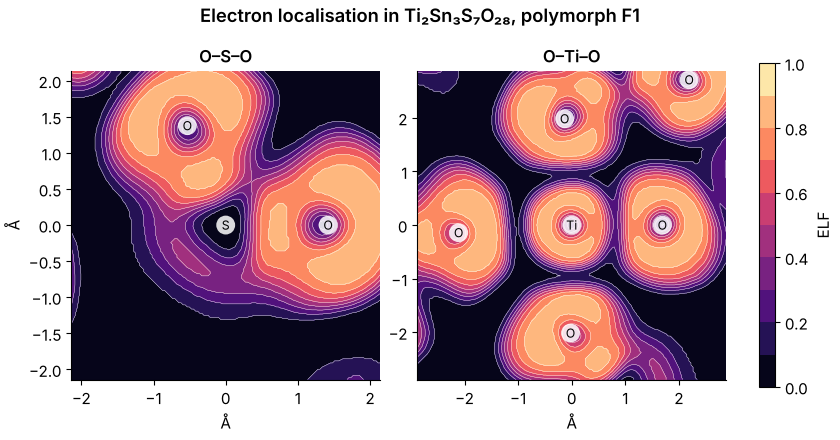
Ordering F1-2 (P1). The electron localisation function of the valence electrons in planes through O–S–O and O–Ti–O. Atoms within 0.35 Å of a plane are labelled, and values inside their cores mean nothing. Any specks or ragged edges where the density is low are numerical noise.

VASP averages an electron's electrostatic energy in the smooth density over a small sphere round each nucleus. Between atoms of one element, a lower energy tends to bind the core electrons more tightly. It isn't a core level, which also feels exchange and correlation, and the true shape of the atom's own shells inside its sphere. So calculated core levels can split by more or less. These are VASP's values in eV, with the atoms in order of atomic number.

```
 average (electrostatic) potential at core
       1-121.3824       2-121.9114       3-121.2399       4-122.2685       5-120.9230
       6-121.5229       7-121.3640       8-121.5760       9-121.5137      10-121.4538
      11-122.3720      12-120.7884      13-121.5514      14-122.2833      15-121.6357
      16-121.5960      17-121.7766      18-122.0100      19-121.9555      20-121.3164
      21-121.7070      22-122.2554      23-121.2303      24-121.6422      25-120.8227
      26-121.1356      27-121.7928      28-121.7684      29-146.3101      30-146.0933
      31-146.0077      32-145.9249      33-145.6976      34-146.4442      35-144.2823
      36-107.4908      37-107.7749      38 -82.3127      39 -82.6191      40 -83.9893
```

| Site | Energy at the core (eV) | Below the element's mean (eV) | Madelung potential of the Bader charges (V) | Of the nominal charges (V) |
| --- | --- | --- | --- | --- |
| Ti1 | -107.491 | -0.14 | -27.07 | -45.79 |
| Ti2 | -107.775 | +0.14 | -25.34 | -41.41 |
| Sn1 | -82.313 | -0.66 | -15.12 | -22.87 |
| Sn2 | -82.619 | -0.35 | -18.51 | -21.47 |
| Sn3 | -83.989 | +1.02 | -24.59 | -32.23 |
| S1 | -146.310 | +0.49 | -42.35 | -68.27 |
| S2 | -146.093 | +0.27 | -47.50 | -69.32 |
| S3 | -146.008 | +0.18 | -46.35 | -74.25 |
| S4 | -145.925 | +0.10 | -46.86 | -73.25 |
| S5 | -145.698 | -0.13 | -45.55 | -65.03 |
| S6 | -146.444 | +0.62 | -43.69 | -71.38 |
| S7 | -144.282 | -1.54 | -27.12 | -50.47 |
| O1 | -121.382 | -0.22 | +18.78 | +31.47 |
| O2 | -121.911 | +0.31 | +21.22 | +22.41 |
| O3 | -121.240 | -0.36 | +22.85 | +36.57 |
| O4 | -122.269 | +0.67 | +23.88 | +28.62 |
| O5 | -120.923 | -0.68 | +19.10 | +27.98 |
| O6 | -121.523 | -0.08 | +18.87 | +30.50 |
| O7 | -121.364 | -0.24 | +21.93 | +36.69 |
| O8 | -121.576 | -0.02 | +22.45 | +34.42 |
| O9 | -121.514 | -0.09 | +20.93 | +28.43 |
| O10 | -121.454 | -0.15 | +19.10 | +27.47 |
| O11 | -122.372 | +0.77 | +23.45 | +26.46 |
| O12 | -120.788 | -0.81 | +21.26 | +39.52 |
| O13 | -121.551 | -0.05 | +20.24 | +31.11 |
| O14 | -122.283 | +0.68 | +24.47 | +27.10 |
| O15 | -121.636 | +0.04 | +20.55 | +33.69 |
| O16 | -121.596 | 0.00 | +20.59 | +28.40 |
| O17 | -121.777 | +0.18 | +19.90 | +34.78 |
| O18 | -122.010 | +0.41 | +25.17 | +38.32 |
| O19 | -121.956 | +0.36 | +23.08 | +33.70 |
| O20 | -121.316 | -0.28 | +19.64 | +27.22 |
| O21 | -121.707 | +0.11 | +21.79 | +38.36 |
| O22 | -122.255 | +0.66 | +24.04 | +25.43 |
| O23 | -121.230 | -0.37 | +21.62 | +35.83 |
| O24 | -121.642 | +0.04 | +20.58 | +31.58 |
| O25 | -120.823 | -0.78 | +12.07 | +18.42 |
| O26 | -121.136 | -0.46 | +16.86 | +22.56 |
| O27 | -121.793 | +0.19 | +13.87 | +38.55 |
| O28 | -121.768 | +0.17 | +14.16 | +39.79 |

The Madelung potentials are Ewald sums over point charges at the other nuclei. A higher one binds electrons more tightly, but it leaves out the atom's own charge and the shapes of its neighbours, so it need not follow small shifts. Their energy, E = ½ Σ qV, is -26.48 eV per atom with the Bader charges and -63.56 with the nominal ones.

### Means over the orderings

The weights are scaled to add to one: 0.589 and 0.411. The spread is the weighted standard deviation.

| Element | Bader charge (e) | Spread between orderings (e) | Volume (Å³) |
| --- | --- | --- | --- |
| Ti | +2.366 | 0.000 | 7.23 |
| Sn | +1.975 | 0.002 | 18.54 |
| S | +3.679 | 0.001 | 5.52 |
| O | -1.300 | 0.000 | 15.68 |

| Pair | Distance (Å) | Least density (e/Å³) | Orderings that have it |
| --- | --- | --- | --- |
| S–O | 1.475 | 2.078 | F1-1 (P1) and F1-2 (P1) |
| Ti–O | 1.973 | 0.686 | F1-1 (P1) and F1-2 (P1) |
| Sn–O | 2.156 | 0.540 | F1-1 (P1) and F1-2 (P1) |

## Elastic constants of Ti2Sn3S7O28, polymorph F1

The elastic tensor says how hard the crystal is to deform in each way, and so whether it is mechanically stable, how stiff a polycrystal or a film of it would be, and how fast sound travels in it. It is found here by straining the cell a little, relaxing the atoms and reading the stress.

This polymorph has several orderings, and the values are for one of them: F1-1, 40 atoms in P1, standing for 59% of the weight at 300 K.

### The set-up

The calculations are in VASP, with the projector augmented-wave method, plane waves up to 600 eV and r²SCAN+rVV10. The cell has 40 atoms, and its k-mesh is 4×2×2, centred on Γ. There is no spin polarisation or spin–orbit coupling. Every distorted cell keeps that mesh and the same Fourier grids, of which the finer is 72×144×180, so that the errors of the grids cancel between cells. VASP calculates one fixed geometry at a time, which is called a point, and a quasi-Newton optimiser outside it moves the atoms between points, with a first guess at the curvatures that it corrects as it goes. The first point of a run starts from rough orbitals in PBE.

These settings move the minimum a little, so the cell was relaxed again, from where an earlier relaxation had ended, and then the atoms alone. The points' volumes were 549.05, 538.14, 548.51, 548.39, 548.41, 548.49, 548.50, 548.50, 548.50, 548.50, 548.50, 548.50, 548.50, 548.50, 548.50, 548.50, 548.50, 548.50, 548.50, 548.50, 548.50, 548.50, 548.50, 548.50, 548.50 and 548.50 Å³. The second is a deliberate change, which tests the stress against the energy. A soft crystal's stress depends strongly on where its atoms sit, so the limit on forces is 3 meV/Å, or 6 after eight points. A relaxation that never meets its limits ends by calculating its best geometry again. VASP's input for the last of these points was:

```
ENCUT = 600
PREC = Normal
LASPH = True
GGA_COMPAT = False
LMAXMIX = 6
LREAL = False
ISIF = 2
ALGO = Normal
EDIFF = 2e-06
NELM = 100
NELMIN = 14
NBANDS = 174
ISMEAR = 0
SIGMA = 0.03
NGXF = 72
NGYF = 144
NGZF = 180
NGX = 32
NGY = 60
NGZ = 80
AMIX = 0.4
AMIX_MAG = 0.6
BMIX_MAG = 0.3
AMIN = 0.1
METAGGA = R2SCAN
LUSE_VDW = True
IVDW_NL = 2
BPARAM = 11.95
CPARAM = 0.0093
```

At the first point the electrons settled in these cycles, whose columns are the step, the energy in eV, its change, the change of the band energy, the number of evaluations, and the residuals of the orbitals and of the density:

```
DAV:   1    -0.388223730736E+03   -0.38822E+03   -0.76807E+00  8248   0.417E+01    0.506E+00
DAV:   2    -0.387876254969E+03    0.34748E+00   -0.16194E+00  8088   0.199E+01    0.327E+00
DAV:   3    -0.387795746396E+03    0.80509E-01   -0.35416E-01  8208   0.816E+00    0.201E+00
DAV:   4    -0.387800443303E+03   -0.46969E-02   -0.15012E-01  8352   0.520E+00    0.653E-01
DAV:   5    -0.387801383927E+03   -0.94062E-03   -0.42913E-02  8264   0.240E+00    0.395E-01
DAV:   6    -0.387802157151E+03   -0.77322E-03   -0.10265E-02  8352   0.117E+00    0.146E-01
DAV:   7    -0.387802315190E+03   -0.15804E-03   -0.30982E-03  8352   0.612E-01    0.115E-01
DAV:   8    -0.387802364312E+03   -0.49123E-04   -0.10415E-03  8352   0.342E-01    0.549E-02
DAV:   9    -0.387802343226E+03    0.21087E-04   -0.39519E-04  8352   0.193E-01    0.167E-02
DAV:  10    -0.387802369537E+03   -0.26312E-04   -0.13063E-04  7040   0.118E-01    0.964E-03
DAV:  11    -0.387802365286E+03    0.42507E-05   -0.47632E-05  5416   0.700E-02    0.374E-03
DAV:  12    -0.387802363484E+03    0.18022E-05   -0.22012E-05  5264   0.449E-02    0.465E-03
DAV:  13    -0.387802366100E+03   -0.26158E-05   -0.74256E-06  4136   0.324E-02    0.139E-03
DAV:  14    -0.387802365924E+03    0.17647E-06   -0.29310E-06  3728   0.236E-02
```

For each point the next listing has VASP's last cycle, its energy in eV and its stress, and then the largest force. The stress is in kbar, in the order xx, yy, zz, xy, yz, zx, and is positive in compression. Below, stresses are multiplied by −0.1, to be in GPa and positive in tension, and are put in the order xx, yy, zz, yz, xz, xy.

```
point 1
DAV:  14    -0.387802365924E+03    0.17647E-06   -0.29310E-06  3728   0.236E-02
   1 F= -.38780237E+03 E0= -.38780237E+03  d E =-.163381E-14
  in kB      -4.77120    -4.35569    -4.36594     0.09875     0.12481     0.05272
  largest force 32.9 meV/Å
point 2
DAV:  13    -0.387780583644E+03   -0.83690E-06   -0.12717E-05  4984   0.439E-02
   1 F= -.38778058E+03 E0= -.38778058E+03  d E =-.655944E-15
  in kB       1.66613     1.58903     2.03896     0.13140     0.11575     0.30406
  largest force 50.0 meV/Å
point 3
DAV:  13    -0.387802284226E+03   -0.36937E-06   -0.11992E-05  4856   0.382E-02
   1 F= -.38780228E+03 E0= -.38780228E+03  d E =-.891696E-13
  in kB      -3.54191    -3.64851    -3.72193    -0.01728     0.05107     0.15480
  largest force 59.5 meV/Å
point 4
DAV:  10    -0.387802794745E+03   -0.12717E-05   -0.14681E-05  5496   0.338E-02
   1 F= -.38780279E+03 E0= -.38780279E+03  d E =-.306261E-54
  in kB      -3.15917    -3.27248    -3.33680    -0.00751    -0.06759    -0.10368
  largest force 42.5 meV/Å
point 5
DAV:  11    -0.387802655660E+03    0.97276E-07   -0.58964E-06  4280   0.363E-02
   1 F= -.38780266E+03 E0= -.38780266E+03  d E =-.124973E-12
  in kB      -3.09275    -3.31642    -3.26013    -0.02737    -0.05228    -0.02774
  largest force 19.4 meV/Å
point 6
DAV:  11    -0.387802981558E+03   -0.49311E-06   -0.87190E-06  5008   0.345E-02
   1 F= -.38780298E+03 E0= -.38780298E+03  d E =-.871807E-11
  in kB      -3.60926    -3.55940    -3.54776    -0.02049     0.00614     0.05784
  largest force 19.1 meV/Å
point 7
DAV:  11    -0.387802908493E+03    0.12026E-06   -0.82755E-06  4576   0.419E-02
   1 F= -.38780291E+03 E0= -.38780291E+03  d E =-.310430E-50
  in kB      -3.77564    -3.77794    -3.71176     0.03646     0.02522     0.00442
  largest force 13.9 meV/Å
point 8
DAV:   5    -0.387802909641E+03   -0.36413E-07   -0.69448E-07  2976   0.148E-02
   1 F= -.38780291E+03 E0= -.38780291E+03  d E =-.351729E-49
  in kB      -3.83372    -3.84280    -3.77646     0.03467     0.02581     0.00124
  largest force 8.0 meV/Å
point 9
DAV:  12    -0.387802768713E+03   -0.13473E-05   -0.82244E-06  4440   0.318E-02
   1 F= -.38780277E+03 E0= -.38780277E+03  d E =-.470204E-47
  in kB      -3.46989    -3.37928    -3.36970    -0.15487     0.14535    -0.03971
  largest force 20.2 meV/Å
point 10
DAV:  11    -0.387803086706E+03    0.30006E-06   -0.95564E-06  4784   0.440E-02
   1 F= -.38780309E+03 E0= -.38780309E+03  d E =-.123758E-45
  in kB      -3.56693    -3.59703    -3.52727    -0.01299     0.06605    -0.01269
  largest force 7.5 meV/Å
point 11
DAV:   9    -0.387803075430E+03    0.33599E-06   -0.16952E-05  5136   0.513E-02
   1 F= -.38780308E+03 E0= -.38780308E+03  d E =-.762862E-45
  in kB      -3.36800    -3.33029    -3.32905    -0.08859     0.12053    -0.02867
  largest force 13.1 meV/Å
point 12
DAV:  14    -0.387802595807E+03   -0.67994E-08   -0.12990E-06  3304   0.164E-02
   1 F= -.38780260E+03 E0= -.38780260E+03  d E =-.118859E-42
  in kB      -3.28176    -3.33931    -3.24886    -0.02656     0.25454     0.02491
  largest force 14.1 meV/Å
point 13
DAV:  14    -0.387803024756E+03   -0.55497E-07   -0.91153E-07  3024   0.156E-02
   1 F= -.38780302E+03 E0= -.38780302E+03  d E =-.395554E-41
  in kB      -3.43455    -3.44878    -3.37895    -0.06369     0.17755    -0.01622
  largest force 8.1 meV/Å
point 14
DAV:  14    -0.387802990095E+03   -0.67994E-08   -0.62339E-07  2880   0.131E-02
   1 F= -.38780299E+03 E0= -.38780299E+03  d E =-.168405E-39
  in kB      -3.56745    -3.50974    -3.40829     0.02560     0.15154     0.03910
  largest force 10.2 meV/Å
point 15
DAV:  14    -0.387803066053E+03   -0.84914E-07   -0.61544E-07  2880   0.103E-02
   1 F= -.38780307E+03 E0= -.38780307E+03  d E =-.115338E-38
  in kB      -3.56283    -3.54315    -3.45296    -0.03562     0.14655     0.02688
  largest force 8.5 meV/Å
point 16
DAV:  14    -0.387803039489E+03   -0.87723E-07   -0.70747E-07  2880   0.135E-02
   1 F= -.38780304E+03 E0= -.38780304E+03  d E =-.140651E-37
  in kB      -3.51212    -3.45428    -3.37644    -0.02615     0.08911    -0.02176
  largest force 12.9 meV/Å
point 17
DAV:  14    -0.387803079262E+03   -0.34539E-07   -0.62674E-07  2880   0.137E-02
   1 F= -.38780308E+03 E0= -.38780308E+03  d E =-.114729E-36
  in kB      -3.55144    -3.50773    -3.42179    -0.00126     0.16511     0.00143
  largest force 6.9 meV/Å
point 18
DAV:  14    -0.387803052826E+03   -0.48749E-07   -0.58746E-07  2880   0.107E-02
   1 F= -.38780305E+03 E0= -.38780305E+03  d E =-.927069E-36
  in kB      -3.60791    -3.60797    -3.47017    -0.06080     0.07213     0.00852
  largest force 15.8 meV/Å
point 19
DAV:  14    -0.387803110062E+03   -0.64279E-07   -0.62196E-07  2880   0.126E-02
   1 F= -.38780311E+03 E0= -.38780311E+03  d E =-.418666E-35
  in kB      -3.62066    -3.53159    -3.48535    -0.03557     0.10493     0.03577
  largest force 12.6 meV/Å
point 20
DAV:  14    -0.387802990633E+03   -0.72519E-07   -0.75857E-07  2880   0.133E-02
   1 F= -.38780299E+03 E0= -.38780299E+03  d E =-.161087E-34
  in kB      -3.54353    -3.49725    -3.38421    -0.00598     0.14052    -0.05113
  largest force 16.9 meV/Å
point 21
DAV:  14    -0.387803108010E+03   -0.55908E-07   -0.66856E-07  3048   0.127E-02
   1 F= -.38780311E+03 E0= -.38780311E+03  d E =-.726768E-34
  in kB      -3.55230    -3.54066    -3.45955    -0.01350     0.07458    -0.02437
  largest force 6.4 meV/Å
point 22
DAV:  14    -0.387803022524E+03    0.22192E-09   -0.72161E-07  2912   0.130E-02
   1 F= -.38780302E+03 E0= -.38780302E+03  d E =-.189639E-33
  in kB      -3.65521    -3.60099    -3.48614    -0.11755     0.09423     0.06995
  largest force 17.1 meV/Å
point 23
DAV:  14    -0.387803118910E+03   -0.61435E-07   -0.61651E-07  2880   0.116E-02
   1 F= -.38780312E+03 E0= -.38780312E+03  d E =-.309054E-33
  in kB      -3.63244    -3.56307    -3.45828     0.04614     0.10352     0.01334
  largest force 8.7 meV/Å
point 24
DAV:  14    -0.387803064111E+03   -0.10784E-06   -0.10910E-06  2888   0.162E-02
   1 F= -.38780306E+03 E0= -.38780306E+03  d E =-.210490E-32
  in kB      -3.48044    -3.53279    -3.46403    -0.14147     0.07516    -0.06523
  largest force 12.8 meV/Å
point 25
DAV:  14    -0.387803112707E+03    0.21166E-07   -0.71566E-07  2880   0.143E-02
   1 F= -.38780311E+03 E0= -.38780311E+03  d E =-.127241E-32
  in kB      -3.61109    -3.56033    -3.45587    -0.05435     0.10758     0.02881
  largest force 5.2 meV/Å
point 26
DAV:  14    -0.387803113060E+03   -0.15101E-07   -0.14099E-07  2592   0.639E-03
   1 F= -.38780311E+03 E0= -.38780311E+03  d E =-.241828E-32
  in kB      -3.61793    -3.56805    -3.46460    -0.05540     0.10825     0.02645
  largest force 2.7 meV/Å
```

The last point's cell, and its atoms' positions in Å and forces in eV/Å, follow. The atoms are in the order 28 O, 7 S, 2 Ti and 3 Sn.

```
  volume of cell :      548.50
      direct lattice vectors                 reciprocal lattice vectors
     4.928338760  0.001025224  0.000182235     0.202903647  0.016929441  0.025990558
    -0.787140670  9.438782812 -0.003062719    -0.000023073  0.105952993  0.027898718
    -1.251394516 -3.105274588 11.792092618    -0.000003142  0.000027257  0.084809435

 POSITION                                       TOTAL-FORCE (eV/Angst)
 -----------------------------------------------------------------------------------
      1.50234     -0.69257     11.15717         0.000622      0.000572     -0.000981
     -0.51289      4.61242      6.89279         0.000410     -0.001219     -0.000465
      2.32970      8.05348      4.31878         0.001732     -0.000321     -0.000099
      0.66539      6.38544      4.90461         0.001330     -0.000265     -0.000210
      3.28230      5.42873      8.86686        -0.001135      0.000753     -0.001122
     -0.65332     -1.25997     10.23716         0.000435     -0.000604      0.000429
      2.94330      4.93568      0.74469         0.001020     -0.000374      0.000569
      1.82469      1.34333      4.26741         0.001162     -0.000373      0.000502
      1.74185     -0.54975      6.54691        -0.002492     -0.001090     -0.000058
      2.01803     -1.84568      8.53387         0.000116     -0.000096      0.000457
      3.46796      2.98618      4.82666         0.001782      0.000030     -0.001540
      3.09239      7.37564      0.53426         0.000754     -0.000096      0.000611
     -0.06541      3.64014      9.04580        -0.001617      0.000252      0.001644
      2.94875      5.79844      4.95340         0.000784     -0.000795     -0.000888
      0.15972      1.01108     10.06173        -0.002090     -0.000225     -0.000146
      2.70994      3.27134      7.89717        -0.001236      0.000762      0.000578
      0.69841      3.21003      0.39140         0.000823     -0.001659      0.000910
      1.91964      6.26987      2.81774         0.000106      0.000720     -0.000316
      2.15354      3.22863      2.81067        -0.000267     -0.001176     -0.000638
      3.94268     -0.88723      7.42656        -0.001228      0.001497     -0.000184
      0.15331      6.02227      0.51244         0.000426     -0.000053     -0.001668
      1.17984      3.55326      5.02683         0.001887      0.000268     -0.000207
      2.31941      2.81536     10.44938        -0.001015     -0.000434      0.000257
      2.43087      0.54294      8.61268        -0.002149      0.000035     -0.000028
      0.43537      1.74395      7.28448        -0.001254      0.000419     -0.000239
     -0.27972      4.63166      3.08721         0.001191      0.000429     -0.000343
      4.33540      0.67778      2.02981        -0.000419      0.001413      0.001626
      1.31157     -0.10705      0.70863        -0.002105     -0.000918     -0.000598
      1.97130      6.68140      4.24840         0.000311      0.000566      0.000136
      0.15368     -0.21899     10.88044        -0.000151     -0.000318      0.000118
     -1.13271      4.25962      8.18768         0.000088     -0.000078      0.000360
      2.53202     -0.69050      7.77647        -0.000539     -0.000126     -0.000046
      3.62811      6.12069      0.09784        -0.000022      0.000079     -0.000321
      2.13734      2.74361      4.21956        -0.000028      0.000402      0.000150
      0.53194     -0.21322      1.91704         0.001671      0.000227     -0.000034
      1.24142      2.14243      8.71046        -0.001905      0.000174      0.000657
     -0.39783      4.70017      4.83262         0.002149      0.000753     -0.000226
      1.15492      4.70332      1.71081        -0.000240      0.000094      0.000067
     -0.08305      0.36222      5.74510         0.000650      0.000076      0.000215
      2.57856     -2.68000     10.46558         0.000444      0.000699      0.001070
 -----------------------------------------------------------------------------------
    total drift:                                0.016475     -0.004050      0.000011
```

This is the unstrained structure of polymorph F1. Reduced by its symmetry, with the conventional cell in Å and degrees and one atom of each site, it is:

```
P1; a 4.928, b 9.472, c 12.258, α 104.1, β 95.9, γ 94.8
Ti 0.515 0.470 0.739
Ti 0.124 0.633 0.410
Sn 0.358 0.546 0.145
Sn 0.139 0.199 0.487
Sn 0.750 0.008 0.887
S 0.624 0.826 0.360
S 0.310 0.280 0.923
S 0.055 0.680 0.695
S 0.704 0.144 0.659
S 0.842 0.651 0.008
S 0.590 0.408 0.358
S 0.154 0.031 0.163
O 0.583 0.238 0.946
O 0.153 0.681 0.585
O 0.721 0.974 0.366
O 0.371 0.813 0.416
O 0.988 0.822 0.752
O 0.112 0.152 0.868
O 0.700 0.544 0.063
O 0.504 0.261 0.362
O 0.514 0.124 0.555
O 0.600 0.042 0.724
O 0.880 0.451 0.409
O 0.766 0.796 0.046
O 0.283 0.638 0.767
O 0.825 0.752 0.420
O 0.311 0.388 0.853
O 0.810 0.567 0.670
O 0.206 0.351 0.033
O 0.569 0.743 0.239
O 0.565 0.420 0.238
O 0.978 0.113 0.630
O 0.146 0.652 0.044
O 0.430 0.517 0.426
O 0.790 0.590 0.886
O 0.726 0.298 0.730
O 0.307 0.388 0.618
O 0.102 0.577 0.262
O 0.944 0.128 0.172
O 0.283 0.008 0.060
Ti has 6 O at 1.69–2.15 Å; Sn has 3 to 6 O at 1.99–2.56 Å; S has 2 or 4 O at 1.42–1.52 Å.
```

Tensors and directions refer to the frame that has x along a and y in the plane of a and b. In it the conventional cell's vectors, in Å, are:

```
a = 4.9283 0.0010 0.0002
b = -0.7871 9.4388 -0.0031
c = -1.2514 -3.1053 11.7921
```

### The strained cells

Hooke's law in Voigt's notation is σ = C ε, where the indices 1 to 6 stand for xx, yy, zz, yz, xz and xy, and a shear is the engineering strain, twice the tensor's entry. The symmetry of this cell leaves 21 independent constants. Each strain gives six stresses, and 6 strains fix them all. Each is taken with both signs, and half the difference of the two stresses is used, which cancels the stress at rest and the term of second order. In each run the first point has the atoms carried along by the strain, and the later ones relax them at a fixed cell. The last geometry is calculated again, from its own orbitals, since the stress settles later than the energy. The forces' change between such repeats is their noise, and can take them a little over the limit.

Strain 1 is ε₁ = 1%.

```
point 1
DAV:  14    -0.387752859246E+03    0.38602E-06   -0.31193E-06  3800   0.240E-02
   1 F= -.38775286E+03 E0= -.38775286E+03  d E =-.289256E-14
  in kB     -32.45154   -12.70125   -11.05584     1.93630     0.45876     0.04101
  largest force 645.9 meV/Å
point 2
DAV:  14    -0.387790177961E+03   -0.61732E-06   -0.39497E-06  3960   0.306E-02
   1 F= -.38779018E+03 E0= -.38779018E+03  d E =-.156859E-35
  in kB      -8.69517    -4.70313    -5.58469    -0.63740     0.12036    -0.41169
  largest force 54.0 meV/Å
point 3
DAV:  14    -0.387790276970E+03    0.12683E-05   -0.89383E-06  4728   0.301E-02
   1 F= -.38779028E+03 E0= -.38779028E+03  d E =-.223842E-22
  in kB     -10.16245    -4.73243    -4.96360    -0.15949     0.21218    -0.15477
  largest force 39.0 meV/Å
point 4
DAV:  12    -0.387791013754E+03   -0.94667E-06   -0.92463E-06  4488   0.330E-02
   1 F= -.38779101E+03 E0= -.38779101E+03  d E =-.670797E-12
  in kB     -10.79932    -5.00845    -5.35848    -0.30597     0.22804    -0.21968
  largest force 9.9 meV/Å
point 5
DAV:  14    -0.387790897295E+03   -0.17088E-07   -0.91255E-07  3000   0.158E-02
   1 F= -.38779090E+03 E0= -.38779090E+03  d E =-.333888E-14
  in kB     -10.67133    -5.06015    -5.50875    -0.09493     0.18343    -0.21446
  largest force 11.1 meV/Å
point 6
DAV:  14    -0.387791009314E+03   -0.35870E-07   -0.72935E-07  2912   0.127E-02
   1 F= -.38779101E+03 E0= -.38779101E+03  d E =-.717527E-11
  in kB     -10.48922    -5.01569    -5.38973    -0.19653     0.21158    -0.23661
  largest force 9.1 meV/Å
point 7
DAV:  14    -0.387791018811E+03   -0.98473E-07   -0.71547E-07  2880   0.138E-02
   1 F= -.38779102E+03 E0= -.38779102E+03  d E =-.265169E-48
  in kB     -10.48950    -5.05057    -5.50218    -0.31291     0.15960    -0.23976
  largest force 8.0 meV/Å
point 8
DAV:  14    -0.387791033698E+03   -0.35325E-08   -0.65975E-07  2880   0.124E-02
   1 F= -.38779103E+03 E0= -.38779103E+03  d E =-.271498E-46
  in kB     -10.51535    -4.99937    -5.44381    -0.17077     0.18314    -0.23073
  largest force 7.5 meV/Å
point 9
DAV:  14    -0.387791045883E+03   -0.93412E-07   -0.74804E-07  2880   0.124E-02
   1 F= -.38779105E+03 E0= -.38779105E+03  d E =-.128339E-44
  in kB     -10.47738    -5.03507    -5.47749    -0.21983     0.18785    -0.26095
  largest force 8.6 meV/Å
point 10
DAV:  14    -0.387791042852E+03   -0.70388E-07   -0.69387E-07  2880   0.125E-02
   1 F= -.38779104E+03 E0= -.38779104E+03  d E =-.271378E-43
  in kB     -10.44302    -4.98172    -5.43761    -0.32968     0.15204    -0.26852
  largest force 7.1 meV/Å
point 11
DAV:  14    -0.387791049382E+03   -0.42888E-07   -0.70766E-07  2880   0.125E-02
   1 F= -.38779105E+03 E0= -.38779105E+03  d E =-.177629E-42
  in kB     -10.47308    -5.02572    -5.45857    -0.20237     0.14526    -0.22518
  largest force 8.8 meV/Å
point 12
DAV:  14    -0.387791059595E+03   -0.40025E-07   -0.60228E-07  2880   0.114E-02
   1 F= -.38779106E+03 E0= -.38779106E+03  d E =-.583844E-42
  in kB     -10.46126    -4.96535    -5.46154    -0.24177     0.18418    -0.27345
  largest force 7.9 meV/Å
point 13
DAV:  14    -0.387791067568E+03   -0.64294E-07   -0.60591E-07  2880   0.125E-02
   1 F= -.38779107E+03 E0= -.38779107E+03  d E =-.355030E-41
  in kB     -10.44587    -5.02422    -5.42943    -0.28365     0.15540    -0.27405
  largest force 8.2 meV/Å
point 14
DAV:  14    -0.387791076396E+03   -0.45642E-07   -0.55123E-07  2832   0.117E-02
   1 F= -.38779108E+03 E0= -.38779108E+03  d E =-.802499E-41
  in kB     -10.46744    -5.01177    -5.47806    -0.25428     0.20094    -0.24187
  largest force 8.1 meV/Å
point 15
DAV:  14    -0.387791073828E+03   -0.65163E-07   -0.72634E-07  2880   0.128E-02
   1 F= -.38779107E+03 E0= -.38779107E+03  d E =-.257990E-40
  in kB     -10.47871    -4.98513    -5.46041    -0.23770     0.12849    -0.26429
  largest force 7.0 meV/Å
point 16
DAV:  14    -0.387791078575E+03   -0.82924E-07   -0.56689E-07  2784   0.116E-02
   1 F= -.38779108E+03 E0= -.38779108E+03  d E =-.850654E-40
  in kB     -10.44378    -5.00519    -5.44364    -0.29020     0.18334    -0.26523
  largest force 6.6 meV/Å
point 17
DAV:  14    -0.387791084456E+03   -0.49564E-07   -0.53647E-07  2856   0.120E-02
   1 F= -.38779108E+03 E0= -.38779108E+03  d E =-.118015E-39
  in kB     -10.45151    -4.98193    -5.45105    -0.25842     0.15694    -0.27015
  largest force 7.0 meV/Å
point 18
DAV:  14    -0.387791080375E+03   -0.54359E-07   -0.48239E-07  2880   0.117E-02
   1 F= -.38779108E+03 E0= -.38779108E+03  d E =-.642450E-39
  in kB     -10.45458    -5.00175    -5.47342    -0.25188     0.15366    -0.26594
  largest force 4.0 meV/Å
point 19
DAV:  14    -0.387791080724E+03   -0.11358E-07   -0.10765E-07  2520   0.602E-03
   1 F= -.38779108E+03 E0= -.38779108E+03  d E =-.312541E-38
  in kB     -10.46248    -5.00923    -5.47967    -0.25131     0.15427    -0.26588
  largest force 3.7 meV/Å
```

The last point's cell, positions and forces are:

```
  volume of cell :      553.99
      direct lattice vectors                 reciprocal lattice vectors
     4.977622200  0.001025200  0.000182200     0.200894698  0.016929441  0.025990557
    -0.795012100  9.438782800 -0.003062700    -0.000022843  0.105952993  0.027898718
    -1.263908400 -3.105274600 11.792092600    -0.000003110  0.000027257  0.084809435

 POSITION                                       TOTAL-FORCE (eV/Angst)
 -----------------------------------------------------------------------------------
      1.51324     -0.69215     11.14816        -0.000614     -0.000015     -0.000076
     -0.53486      4.60580      6.88971        -0.000337      0.000056     -0.000751
      2.33115      8.04908      4.33381         0.000628      0.000295      0.001295
      0.68930      6.35787      4.91779        -0.001321     -0.000222      0.001072
      3.32176      5.42382      8.87033        -0.000468     -0.000031     -0.000692
     -0.64772     -1.24983     10.22709        -0.000493     -0.000360      0.000114
      2.96090      4.94009      0.75225        -0.000415      0.000605     -0.000099
      1.85184      1.34614      4.27000        -0.000917     -0.000149     -0.001869
      1.73442     -0.56040      6.55817         0.001952      0.000812      0.000859
      2.06109     -1.84744      8.53944        -0.000051      0.000063     -0.001807
      3.48141      3.00026      4.83238        -0.000226     -0.000939      0.000523
      3.13882      7.37787      0.54949         0.000162     -0.000060      0.000459
     -0.07471      3.63359      9.04023         0.000128      0.000461     -0.000887
      2.98575      5.79569      4.92883        -0.000091     -0.001771     -0.000826
      0.17065      1.01771     10.06007         0.000289     -0.000206      0.000288
      2.73918      3.26796      7.90588         0.000181     -0.000589     -0.000246
      0.72386      3.20829      0.38819        -0.000167      0.000914     -0.000095
      1.91605      6.27928      2.81483        -0.001981      0.002166     -0.000801
      2.16963      3.23824      2.81589         0.000805      0.002140      0.000588
      3.95647     -0.86344      7.40959        -0.000153     -0.000594      0.000298
      0.13615      6.00376      0.51056        -0.000751      0.000186     -0.000132
      1.18038      3.54705      5.02751         0.000150     -0.000673      0.000745
      2.32666      2.81992     10.45636        -0.000044      0.001446      0.000097
      2.44074      0.54700      8.61249         0.000021     -0.000317      0.000753
      0.45236      1.74726      7.28094        -0.000133     -0.000473      0.000273
     -0.27472      4.62210      3.08380         0.000030     -0.000194      0.000517
      4.41771      0.67762      2.03279         0.000964      0.000145     -0.001538
      1.33088     -0.11420      0.69532         0.000425     -0.000240      0.002169
      1.98627      6.67423      4.25056         0.001292     -0.000809      0.001114
      0.16557     -0.21557     10.87473        -0.000140      0.000237      0.000189
     -1.14746      4.25387      8.18840         0.000182     -0.000147      0.000358
      2.54698     -0.68435      7.77419         0.000498     -0.000398      0.000177
      3.65808      6.11819      0.10589         0.000205      0.000488      0.000374
      2.15202      2.74946      4.22414         0.000031     -0.000544     -0.000253
      0.56091     -0.21745      1.91028        -0.000879      0.002595     -0.002456
      1.25275      2.14955      8.70964         0.000421     -0.000867      0.001426
     -0.40396      4.69467      4.82728         0.000812     -0.002309     -0.000283
      1.16493      4.70490      1.70982         0.000054     -0.000287     -0.000613
     -0.07687      0.36883      5.74375        -0.000122      0.000078     -0.000520
      2.63694     -2.66918     10.46852         0.000075     -0.000490      0.000256
 -----------------------------------------------------------------------------------
    total drift:                                0.006673     -0.004635     -0.005263
```

Strain 1 reversed is ε₁ = −1%.

```
point 1
DAV:  14    -0.387750603238E+03    0.10111E-05   -0.25430E-06  3720   0.241E-02
   1 F= -.38775060E+03 E0= -.38775060E+03  d E =-.373513E-13
  in kB      27.10657     6.26889     4.69132    -2.26668    -0.29240     0.00687
  largest force 711.6 meV/Å
point 2
DAV:  14    -0.387782868439E+03    0.18974E-05   -0.16476E-05  5608   0.558E-02
   1 F= -.38778287E+03 E0= -.38778287E+03  d E =-.105418E-25
  in kB      -0.29338    -3.52637    -2.35930     0.69144     0.54425     0.63019
  largest force 98.6 meV/Å
point 3
DAV:  15    -0.387765463396E+03   -0.12917E-05   -0.18609E-05  6176   0.416E-02
   1 F= -.38776546E+03 E0= -.38776546E+03  d E =-.180515E-13
  in kB      -0.84303    -5.09419    -2.96102     1.78341    -0.75328     0.50478
  largest force 619.3 meV/Å
point 4
DAV:  15    -0.387788844370E+03   -0.74532E-06   -0.87296E-06  4944   0.363E-02
   1 F= -.38778884E+03 E0= -.38778884E+03  d E =-.357851E-54
  in kB       3.38318    -1.50259    -0.84908     0.27856     0.03215     0.23276
  largest force 61.5 meV/Å
point 5
DAV:  14    -0.387790113898E+03    0.21639E-07   -0.13275E-06  3472   0.191E-02
   1 F= -.38779011E+03 E0= -.38779011E+03  d E =-.183616E-48
  in kB       4.31302    -1.54935    -0.97616    -0.05755     0.01233     0.27455
  largest force 120.6 meV/Å
point 6
DAV:  14    -0.387790044365E+03   -0.13461E-06   -0.96926E-07  3280   0.153E-02
   1 F= -.38779004E+03 E0= -.38779004E+03  d E =-.625121E-35
  in kB       3.19803    -2.35838    -1.93570     0.34641    -0.02658     0.24453
  largest force 20.2 meV/Å
point 7
DAV:  14    -0.387790307005E+03    0.50393E-07   -0.11188E-06  3432   0.177E-02
   1 F= -.38779031E+03 E0= -.38779031E+03  d E =-.617831E-34
  in kB       3.56447    -2.17893    -1.62775     0.31226    -0.05933     0.23034
  largest force 25.9 meV/Å
point 8
DAV:  14    -0.387790163337E+03    0.24897E-06   -0.90842E-07  3168   0.169E-02
   1 F= -.38779016E+03 E0= -.38779016E+03  d E =-.532084E-33
  in kB       3.58508    -1.96066    -1.17288     0.29077     0.06293     0.28365
  largest force 9.7 meV/Å
point 9
DAV:  14    -0.387790387493E+03    0.14825E-07   -0.89981E-07  3016   0.149E-02
   1 F= -.38779039E+03 E0= -.38779039E+03  d E =-.347543E-32
  in kB       3.61008    -1.99926    -1.35491     0.27654     0.00963     0.25020
  largest force 11.6 meV/Å
point 10
DAV:  14    -0.387790292530E+03   -0.43576E-07   -0.92157E-07  2904   0.126E-02
   1 F= -.38779029E+03 E0= -.38779029E+03  d E =-.166843E-31
  in kB       3.51349    -1.99239    -1.29353     0.31378     0.07194     0.30962
  largest force 17.4 meV/Å
point 11
DAV:  14    -0.387790391896E+03   -0.67008E-07   -0.73503E-07  2880   0.126E-02
   1 F= -.38779039E+03 E0= -.38779039E+03  d E =-.158323E-31
  in kB       3.53560    -2.08647    -1.44540     0.31233     0.01177     0.24818
  largest force 10.1 meV/Å
point 12
DAV:  14    -0.387790324335E+03   -0.28569E-07   -0.11589E-06  2976   0.173E-02
   1 F= -.38779032E+03 E0= -.38779032E+03  d E =-.213932E-31
  in kB       3.59033    -2.00810    -1.39373     0.28613     0.08403     0.31618
  largest force 14.5 meV/Å
point 13
DAV:  14    -0.387790368960E+03   -0.64229E-07   -0.10916E-06  2896   0.168E-02
   1 F= -.38779037E+03 E0= -.38779037E+03  d E =-.563091E-31
  in kB       3.59144    -1.99617    -1.40553     0.29674     0.01643     0.29636
  largest force 10.1 meV/Å
point 14
DAV:  14    -0.387790365335E+03   -0.37264E-07   -0.71043E-07  2904   0.123E-02
   1 F= -.38779037E+03 E0= -.38779037E+03  d E =-.219340E-31
  in kB       3.50014    -2.10972    -1.40220     0.32310     0.06118     0.24844
  largest force 6.9 meV/Å
point 15
DAV:  14    -0.387790376805E+03   -0.10235E-06   -0.96847E-07  2880   0.152E-02
   1 F= -.38779038E+03 E0= -.38779038E+03  d E =-.760965E-31
  in kB       3.58980    -2.07205    -1.50317     0.28274     0.05459     0.31117
  largest force 10.5 meV/Å
point 16
DAV:  14    -0.387790365855E+03   -0.31672E-07   -0.87915E-07  2904   0.139E-02
   1 F= -.38779037E+03 E0= -.38779037E+03  d E =-.489456E-31
  in kB       3.61155    -1.95665    -1.38476     0.26052    -0.00344     0.26146
  largest force 8.6 meV/Å
point 17
DAV:  14    -0.387790339318E+03   -0.98567E-07   -0.90368E-07  2904   0.132E-02
   1 F= -.38779034E+03 E0= -.38779034E+03  d E =-.429920E-31
  in kB       3.51688    -2.13148    -1.43564     0.35512     0.06110     0.28072
  largest force 6.0 meV/Å
point 18
DAV:  14    -0.387790393486E+03   -0.48651E-07   -0.82682E-07  2880   0.147E-02
   1 F= -.38779039E+03 E0= -.38779039E+03  d E =-.544677E-31
  in kB       3.55092    -2.08196    -1.46025     0.28393     0.06710     0.27027
  largest force 7.5 meV/Å
point 19
DAV:  14    -0.387790339458E+03   -0.56585E-07   -0.87377E-07  2880   0.131E-02
   1 F= -.38779034E+03 E0= -.38779034E+03  d E =-.482646E-31
  in kB       3.50626    -2.13996    -1.44423     0.35590     0.06140     0.28006
  largest force 9.7 meV/Å
point 20
DAV:  14    -0.387790339827E+03   -0.16415E-07   -0.14608E-07  2592   0.609E-03
   1 F= -.38779034E+03 E0= -.38779034E+03  d E =-.497855E-31
  in kB       3.50983    -2.13407    -1.43768     0.35770     0.06122     0.27859
  largest force 5.6 meV/Å
```

The last point's cell, positions and forces are:

```
  volume of cell :      543.02
      direct lattice vectors                 reciprocal lattice vectors
     4.879055400  0.001025200  0.000182200     0.204953178  0.016929441  0.025990559
    -0.779269300  9.438782800 -0.003062700    -0.000023305  0.105952993  0.027898718
    -1.238880600 -3.105274600 11.792092600    -0.000003173  0.000027257  0.084809435

 POSITION                                       TOTAL-FORCE (eV/Angst)
 -----------------------------------------------------------------------------------
      1.49385     -0.69273     11.16681         0.001896      0.003489     -0.003331
     -0.49311      4.61798      6.89412         0.000067      0.001315      0.001256
      2.32391      8.06227      4.29640         0.003219     -0.000599     -0.000415
      0.64344      6.41451      4.88990        -0.002114      0.001599     -0.001377
      3.23784      5.43169      8.85997         0.001920      0.000666      0.000845
     -0.65474     -1.27194     10.24584         0.002049     -0.001274      0.000725
      2.92475      4.93093      0.73682         0.000522     -0.000025      0.001735
      1.79677      1.34353      4.27289         0.003931      0.000062     -0.000635
      1.74393     -0.54436      6.53874        -0.000892     -0.001704     -0.001373
      1.97629     -1.84586      8.53123         0.001778      0.001553     -0.002903
      3.45707      2.97480      4.81711        -0.003350      0.001341      0.002484
      3.04909      7.37327      0.52478         0.000274     -0.000637     -0.001598
     -0.05752      3.64744      9.05035        -0.002500     -0.000648      0.000598
      2.91506      5.81033      4.97636        -0.001507     -0.002591      0.001888
      0.14875      1.00383     10.06435        -0.002281      0.001795     -0.000502
      2.68079      3.27087      7.88695        -0.002816      0.003951      0.001110
      0.67396      3.20858      0.39463         0.002767     -0.001649      0.000451
      1.92311      6.25838      2.81964         0.001616      0.000720      0.000971
      2.13412      3.21496      2.80401        -0.000006     -0.000659      0.003120
      3.92560     -0.91069      7.44234        -0.003052      0.003438     -0.000250
      0.17054      6.03623      0.51002         0.000137      0.000336      0.002321
      1.18313      3.56672      5.02554        -0.001305     -0.003961     -0.000428
      2.30670      2.81545     10.44271         0.001548     -0.004618     -0.000474
      2.41766      0.53728      8.61329        -0.002868     -0.000464     -0.001626
      0.41699      1.74088      7.28784        -0.000646      0.000131     -0.001101
     -0.28589      4.64351      3.08999         0.000339     -0.000597      0.000800
      4.26282      0.67708      2.03940         0.005179     -0.000141     -0.002254
      1.29070     -0.10238      0.71921        -0.000989     -0.002702     -0.000913
      1.95657      6.69181      4.24302         0.002078     -0.001570      0.000125
      0.14401     -0.22359     10.88637        -0.000421     -0.000619      0.001207
     -1.11996      4.26375      8.18526        -0.000585      0.000351      0.000383
      2.51455     -0.69872      7.77979        -0.000506     -0.002424     -0.000183
      3.59727      6.12331      0.09054         0.000053     -0.000603      0.000480
      2.12321      2.74019      4.21603         0.000278     -0.000082      0.000173
      0.51015     -0.21194      1.92672        -0.001717      0.004740     -0.001859
      1.22861      2.13450      8.71135        -0.002308      0.001130      0.000137
     -0.39124      4.70974      4.83739         0.001234      0.000488      0.000341
      1.14348      4.69985      1.71118        -0.000804      0.000536     -0.001530
     -0.09033      0.35611      5.74615         0.000680     -0.000583      0.001065
      2.52516     -2.69143     10.46404        -0.000900      0.000510      0.000537
 -----------------------------------------------------------------------------------
    total drift:                                0.010085     -0.003123      0.001192
```

Strain 2 is ε₂ = 1%.

```
point 1
DAV:  14    -0.387752001863E+03    0.94224E-09   -0.35625E-06  3856   0.269E-02
   1 F= -.38775200E+03 E0= -.38775200E+03  d E =-.457249E-52
  in kB     -12.73191   -32.96271   -10.86429    -0.42512    -1.06596     0.43493
  largest force 846.7 meV/Å
point 2
DAV:  14    -0.387796138924E+03    0.12301E-05   -0.88918E-06  4384   0.422E-02
   1 F= -.38779614E+03 E0= -.38779614E+03  d E =-.270543E-46
  in kB      -4.46978    -5.91975    -5.51455    -0.23758     0.12894    -0.52840
  largest force 65.7 meV/Å
point 3
DAV:  11    -0.387796777863E+03    0.16098E-05   -0.15513E-05  5840   0.497E-02
   1 F= -.38779678E+03 E0= -.38779678E+03  d E =-.105541E-38
  in kB      -4.75670    -6.51791    -5.33826    -0.28398     0.39654    -0.37898
  largest force 33.2 meV/Å
point 4
DAV:  10    -0.387796852317E+03    0.67281E-06   -0.17050E-05  6376   0.331E-02
   1 F= -.38779685E+03 E0= -.38779685E+03  d E =-.371458E-32
  in kB      -4.76684    -7.14067    -5.56536    -0.28433     0.38721    -0.39638
  largest force 13.8 meV/Å
point 5
DAV:  14    -0.387796890225E+03   -0.58270E-07   -0.75215E-07  2880   0.129E-02
   1 F= -.38779689E+03 E0= -.38779689E+03  d E =-.635269E-26
  in kB      -4.90739    -7.16715    -5.63522    -0.25530     0.38632    -0.41252
  largest force 7.7 meV/Å
point 6
DAV:  14    -0.387796890982E+03   -0.77776E-07   -0.76494E-07  2880   0.147E-02
   1 F= -.38779689E+03 E0= -.38779689E+03  d E =-.500476E-21
  in kB      -4.93163    -7.07198    -5.62033    -0.27210     0.40878    -0.39964
  largest force 11.5 meV/Å
point 7
DAV:  14    -0.387796876311E+03   -0.52569E-07   -0.64106E-07  2880   0.119E-02
   1 F= -.38779688E+03 E0= -.38779688E+03  d E =-.110663E-16
  in kB      -4.86271    -7.06042    -5.59845    -0.31334     0.40993    -0.39797
  largest force 7.2 meV/Å
point 8
DAV:  14    -0.387796902949E+03   -0.30625E-07   -0.55252E-07  2880   0.136E-02
   1 F= -.38779690E+03 E0= -.38779690E+03  d E =-.793435E-14
  in kB      -4.91495    -7.09597    -5.57887    -0.22826     0.40806    -0.40578
  largest force 5.8 meV/Å
point 9
DAV:  14    -0.387796903875E+03   -0.69751E-07   -0.44671E-07  2856   0.110E-02
   1 F= -.38779690E+03 E0= -.38779690E+03  d E =-.202339E-11
  in kB      -4.91885    -7.10712    -5.61929    -0.31053     0.40212    -0.39385
  largest force 7.9 meV/Å
point 10
DAV:  14    -0.387796890092E+03   -0.30177E-07   -0.39722E-07  2880   0.907E-03
   1 F= -.38779689E+03 E0= -.38779689E+03  d E =-.388663E-59
  in kB      -4.90988    -7.09885    -5.59902    -0.26582     0.42120    -0.39310
  largest force 4.7 meV/Å
point 11
DAV:  14    -0.387796890335E+03   -0.81200E-08   -0.87203E-08  2592   0.464E-03
   1 F= -.38779689E+03 E0= -.38779689E+03  d E =-.551905E-54
  in kB      -4.91996    -7.10896    -5.60650    -0.26449     0.42146    -0.39444
  largest force 4.1 meV/Å
```

The last point's cell, positions and forces are:

```
  volume of cell :      553.99
      direct lattice vectors                 reciprocal lattice vectors
     4.928338800  0.001035500  0.000182200     0.202903645  0.016761823  0.025990558
    -0.787140700  9.533170600 -0.003062700    -0.000023073  0.104903953  0.027898717
    -1.251394500 -3.136327300 11.792092600    -0.000003141  0.000026987  0.084809435

 POSITION                                       TOTAL-FORCE (eV/Angst)
 -----------------------------------------------------------------------------------
      1.50159     -0.68003     11.15897        -0.000465      0.000642     -0.000009
     -0.51875      4.63694      6.89632         0.000752     -0.001137     -0.000791
      2.33804      8.09743      4.34772         0.000020      0.001507     -0.000277
      0.67114      6.42492      4.91879         0.000134     -0.000265      0.000290
      3.27447      5.44570      8.87464        -0.000044      0.000980     -0.000403
     -0.65594     -1.24701     10.24653        -0.000598     -0.000331     -0.000685
      2.94396      4.99459      0.75067        -0.000769     -0.000120      0.000159
      1.82431      1.38289      4.25852        -0.000644     -0.002271     -0.000565
      1.73717     -0.54160      6.54615        -0.000494      0.000131      0.000460
      2.02678     -1.83513      8.53377         0.000621      0.000260      0.000292
      3.47276      3.02065      4.82163        -0.000305     -0.000195     -0.000587
      3.09690      7.43450      0.51538        -0.001344      0.000740     -0.000091
     -0.07155      3.65405      9.04410        -0.000403     -0.000221      0.000045
      2.95308      5.83412      4.95414         0.000268      0.000431      0.001445
      0.15845      1.02357     10.06194        -0.000276      0.000704     -0.000560
      2.70396      3.29140      7.89525        -0.000509      0.000125     -0.000316
      0.70294      3.26109      0.39686        -0.000373      0.000518     -0.000564
      1.91811      6.33142      2.82594         0.001073     -0.001344      0.001560
      2.15526      3.27689      2.81044        -0.000931     -0.000257     -0.000386
      3.94220     -0.86531      7.42360         0.000289      0.000609     -0.000703
      0.15474      6.07570      0.51401        -0.000405      0.000194      0.001401
      1.18462      3.59055      5.02923        -0.000737     -0.000601     -0.000625
      2.32373      2.81964     10.44737         0.000209     -0.000249     -0.000064
      2.42405      0.55683      8.61048         0.000687      0.001075      0.000158
      0.43473      1.75977      7.27868        -0.000151      0.000296      0.000058
     -0.27413      4.67852      3.09222        -0.000677      0.000151      0.000611
      4.32579      0.65485      2.00501        -0.002438      0.000415     -0.001249
      1.31117     -0.11250      0.68826         0.003881     -0.001337     -0.000097
      1.97555      6.72705      4.26207         0.000270     -0.001576     -0.000094
      0.15197     -0.20212     10.88459         0.000256      0.000181      0.000488
     -1.13952      4.28150      8.19096         0.000042     -0.000046      0.000266
      2.53079     -0.67526      7.77477         0.000177      0.000097     -0.000688
      3.63076      6.17410      0.09307         0.000082     -0.000700      0.000066
      2.14012      2.78317      4.21674         0.000440      0.001801     -0.000086
      0.53079     -0.22611      1.89553         0.000676     -0.000422     -0.000953
      1.23773      2.16351      8.70589        -0.000653      0.001140      0.000485
     -0.39316      4.73797      4.83870         0.002286     -0.000613      0.001467
      1.15855      4.76029      1.71631        -0.000210     -0.000382      0.000394
     -0.08230      0.37757      5.74022         0.000012     -0.000131     -0.000021
      2.56994     -2.65889     10.47362         0.000252      0.000201      0.000169
 -----------------------------------------------------------------------------------
    total drift:                                0.018903     -0.002409      0.008000
```

Strain 2 reversed is ε₂ = −1%.

```
point 1
DAV:  14    -0.387749611248E+03    0.53507E-06   -0.29920E-06  3768   0.261E-02
   1 F= -.38774961E+03 E0= -.38774961E+03  d E =-.225567E-14
  in kB       6.22275    27.86035     4.54960     0.43229     1.40176    -0.43758
  largest force 929.1 meV/Å
point 2
DAV:  15    -0.387790425589E+03    0.69105E-06   -0.31411E-06  3632   0.331E-02
   1 F= -.38779043E+03 E0= -.38779043E+03  d E =-.315362E-25
  in kB      -3.06171    -1.19350    -1.54604     0.35222    -0.11870     0.71297
  largest force 276.7 meV/Å
point 3
DAV:  13    -0.387773454301E+03   -0.60061E-06   -0.10590E-05  4992   0.376E-02
   1 F= -.38777345E+03 E0= -.38777345E+03  d E =-.101096E-60
  in kB      -5.46329    -5.73597    -3.21716     0.45990     0.14912     0.88538
  largest force 493.3 meV/Å
point 4
DAV:  12    -0.387794310624E+03    0.37395E-07   -0.66311E-06  4400   0.351E-02
   1 F= -.38779431E+03 E0= -.38779431E+03  d E =-.227560E-59
  in kB      -1.44077     0.69066    -0.57237    -0.41950    -0.13851     0.18986
  largest force 310.2 meV/Å
point 5
DAV:  14    -0.387795367560E+03   -0.17031E-06   -0.89057E-07  3168   0.142E-02
   1 F= -.38779537E+03 E0= -.38779537E+03  d E =-.509226E-13
  in kB      -1.75992     1.03787    -0.83565    -0.12895    -0.12083     0.40448
  largest force 60.9 meV/Å
point 6
DAV:  14    -0.387795069545E+03    0.47689E-06   -0.12007E-06  3232   0.181E-02
   1 F= -.38779507E+03 E0= -.38779507E+03  d E =-.557036E-51
  in kB      -2.38442     0.76201    -1.12954     0.43989    -0.28238     0.47569
  largest force 100.4 meV/Å
point 7
DAV:  14    -0.387795507122E+03   -0.10845E-07   -0.10173E-06  3160   0.165E-02
   1 F= -.38779551E+03 E0= -.38779551E+03  d E =-.243012E-44
  in kB      -2.04657     0.69779    -1.00996     0.06568    -0.16797     0.43319
  largest force 2.9 meV/Å
point 8
DAV:  14    -0.387795444276E+03   -0.31418E-07   -0.93968E-07  2904   0.154E-02
   1 F= -.38779544E+03 E0= -.38779544E+03  d E =-.121380E-39
  in kB      -2.14979     0.56250    -1.07471     0.07991    -0.26527     0.43679
  largest force 14.6 meV/Å
point 9
DAV:  14    -0.387795509128E+03   -0.20173E-07   -0.79458E-07  2880   0.141E-02
   1 F= -.38779551E+03 E0= -.38779551E+03  d E =-.290396E-36
  in kB      -2.09579     0.69100    -0.97721     0.07246    -0.19666     0.43694
  largest force 8.9 meV/Å
point 10
DAV:  14    -0.387795471561E+03   -0.85558E-07   -0.78870E-07  2920   0.116E-02
   1 F= -.38779547E+03 E0= -.38779547E+03  d E =-.767041E-34
  in kB      -2.05835     0.66816    -1.10930     0.07380    -0.17931     0.45428
  largest force 9.7 meV/Å
point 11
DAV:  14    -0.387795458463E+03   -0.11107E-07   -0.10712E-06  2880   0.169E-02
   1 F= -.38779546E+03 E0= -.38779546E+03  d E =-.108746E-31
  in kB      -2.00055     0.74818    -0.97435     0.02641    -0.25205     0.43027
  largest force 11.3 meV/Å
point 12
DAV:  14    -0.387795456979E+03   -0.65116E-07   -0.83324E-07  2880   0.141E-02
   1 F= -.38779546E+03 E0= -.38779546E+03  d E =-.611922E-30
  in kB      -2.17627     0.65904    -0.93710     0.08038    -0.18281     0.42882
  largest force 8.5 meV/Å
point 13
DAV:  14    -0.387795445109E+03   -0.82990E-07   -0.79011E-07  2968   0.133E-02
   1 F= -.38779545E+03 E0= -.38779545E+03  d E =-.558632E-29
  in kB      -2.02556     0.67562    -1.12456     0.08964    -0.16356     0.47396
  largest force 9.2 meV/Å
point 14
DAV:  14    -0.387795503382E+03   -0.27751E-07   -0.70689E-07  2880   0.114E-02
   1 F= -.38779550E+03 E0= -.38779550E+03  d E =-.598574E-28
  in kB      -2.00687     0.71587    -1.03567     0.03367    -0.22175     0.45210
  largest force 10.1 meV/Å
point 15
DAV:  14    -0.387795481938E+03   -0.59747E-07   -0.63986E-07  2880   0.118E-02
   1 F= -.38779548E+03 E0= -.38779548E+03  d E =-.433035E-27
  in kB      -2.12848     0.64475    -0.99234     0.08203    -0.12659     0.44119
  largest force 7.1 meV/Å
point 16
DAV:  14    -0.387795423398E+03   -0.41106E-07   -0.64559E-07  2880   0.120E-02
   1 F= -.38779542E+03 E0= -.38779542E+03  d E =-.165546E-26
  in kB      -2.04707     0.68559    -1.08197     0.11136    -0.18339     0.47592
  largest force 10.8 meV/Å
point 17
DAV:  14    -0.387795477474E+03   -0.52769E-07   -0.81693E-07  2880   0.129E-02
   1 F= -.38779548E+03 E0= -.38779548E+03  d E =-.449165E-26
  in kB      -1.97867     0.68429    -1.09694     0.00958    -0.19649     0.45456
  largest force 9.6 meV/Å
point 18
DAV:  14    -0.387795463076E+03   -0.24407E-07   -0.89521E-07  2880   0.168E-02
   1 F= -.38779546E+03 E0= -.38779546E+03  d E =-.338659E-25
  in kB      -2.16132     0.69975    -0.91890     0.09916    -0.14536     0.42657
  largest force 8.8 meV/Å
point 19
DAV:  14    -0.387795507103E+03   -0.82520E-07   -0.78953E-07  2880   0.125E-02
   1 F= -.38779551E+03 E0= -.38779551E+03  d E =-.714089E-25
  in kB      -2.04576     0.70494    -1.01032     0.06681    -0.16350     0.43292
  largest force 8.4 meV/Å
point 20
DAV:  14    -0.387795507548E+03   -0.19274E-07   -0.13906E-07  2480   0.600E-03
   1 F= -.38779551E+03 E0= -.38779551E+03  d E =-.153075E-24
  in kB      -2.05566     0.69295    -1.02029     0.06683    -0.16457     0.43419
  largest force 3.5 meV/Å
```

The last point's cell, positions and forces are:

```
  volume of cell :      543.02
      direct lattice vectors                 reciprocal lattice vectors
     4.928338800  0.001014900  0.000182200     0.202903646  0.017100446  0.025990558
    -0.787140700  9.344395000 -0.003062700    -0.000023071  0.107023225  0.027898718
    -1.251394500 -3.074221900 11.792092600    -0.000003141  0.000027532  0.084809435

 POSITION                                       TOTAL-FORCE (eV/Angst)
 -----------------------------------------------------------------------------------
      1.50283     -0.70297     11.15307         0.000109     -0.000483      0.000113
     -0.50757      4.58541      6.88769         0.000058     -0.001734     -0.000637
      2.32458      8.00830      4.28881        -0.000358      0.001065     -0.000760
      0.66209      6.34585      4.89035         0.000225      0.000525      0.000086
      3.28580      5.40888      8.85541        -0.000430      0.000972     -0.002110
     -0.65153     -1.27221     10.22767        -0.000277      0.000376      0.000379
      2.94441      4.87562      0.73928        -0.000007     -0.000867     -0.001390
      1.82512      1.30551      4.28083        -0.001331      0.000251     -0.000630
      1.74297     -0.55951      6.54758         0.001250      0.000730     -0.000752
      2.00584     -1.85699      8.53411        -0.000352     -0.000563     -0.000209
      3.46683      2.95145      4.82966         0.001253     -0.001516     -0.001696
      3.09223      7.31554      0.55929        -0.000955      0.000108      0.003026
     -0.06041      3.62643      9.04697        -0.000500      0.000260      0.000311
      2.94675      5.76230      4.95154         0.000872      0.001312      0.001162
      0.15780      0.99995     10.06202         0.000010      0.000110      0.001152
      2.71624      3.24704      7.89734        -0.000844     -0.000975      0.000086
      0.69454      3.15752      0.38677        -0.000005     -0.000407      0.000545
      1.92221      6.20727      2.80946         0.001306     -0.000189     -0.000475
      2.15254      3.17841      2.81066        -0.000017     -0.000769      0.000158
      3.93958     -0.90915      7.42971         0.000146      0.000954      0.000942
      0.15431      5.96493      0.50637        -0.000160      0.000706      0.000650
      1.17975      3.52000      5.02486         0.000934      0.000777     -0.000315
      2.31089      2.81426     10.45232         0.000196      0.003054     -0.000038
      2.43326      0.52780      8.61518        -0.000601     -0.000389      0.001026
      0.43392      1.72874      7.29013        -0.000346     -0.000179      0.000230
     -0.28375      4.58488      3.08161        -0.000356      0.000693     -0.000433
      4.35374      0.70704      2.06525        -0.000942     -0.002544     -0.002061
      1.30658     -0.10050      0.72339         0.001063     -0.003242     -0.000763
      1.96927      6.63505      4.23414         0.000515     -0.000951      0.001211
      0.15397     -0.23471     10.87581         0.000246     -0.000104      0.000556
     -1.12736      4.23580      8.18256        -0.000204     -0.000611     -0.000619
      2.52966     -0.70659      7.77810         0.000466      0.000505      0.000540
      3.62663      6.06675      0.10365         0.000262      0.000777     -0.000242
      2.13679      2.70498      4.22316         0.000428     -0.000241     -0.000488
      0.53655     -0.19899      1.93856        -0.002057      0.001116     -0.000515
      1.24350      2.12196      8.71455        -0.000992     -0.000384      0.001908
     -0.40006      4.66268      4.82612         0.000750      0.000451     -0.000425
      1.15268      4.64533      1.70535        -0.000610     -0.000519     -0.000439
     -0.08623      0.34739      5.75044         0.000515      0.000376      0.000616
      2.58381     -2.69638     10.45936         0.000739      0.001548      0.000303
 -----------------------------------------------------------------------------------
    total drift:                                0.012636      0.000845     -0.014252
```

Strain 3 is ε₃ = 1%.

```
point 1
DAV:  14    -0.387747182503E+03    0.28100E-06   -0.28966E-06  3784   0.247E-02
   1 F= -.38774718E+03 E0= -.38774718E+03  d E =-.295307E-54
  in kB     -11.15591   -10.97320   -36.12854    -0.12494     0.05729     0.99292
  largest force 671.8 meV/Å
point 2
DAV:  15    -0.387790066666E+03    0.81951E-06   -0.99868E-06  4528   0.300E-02
   1 F= -.38779007E+03 E0= -.38779007E+03  d E =-.385292E-35
  in kB      -5.53184    -5.86380    -9.97710     0.18611     0.39446     0.28065
  largest force 64.9 meV/Å
point 3
DAV:  11    -0.387790510657E+03   -0.18887E-06   -0.12432E-05  5208   0.434E-02
   1 F= -.38779051E+03 E0= -.38779051E+03  d E =-.135160E-24
  in kB      -5.17513    -5.54247   -10.91190    -0.14132     0.19185     0.40927
  largest force 27.5 meV/Å
point 4
DAV:  11    -0.387790588795E+03   -0.11678E-07   -0.40585E-06  3880   0.315E-02
   1 F= -.38779059E+03 E0= -.38779059E+03  d E =-.275152E-16
  in kB      -5.45780    -5.66210   -11.37278    -0.04708     0.30894     0.48170
  largest force 18.3 meV/Å
point 5
DAV:  14    -0.387790645851E+03   -0.97625E-07   -0.73469E-07  2880   0.129E-02
   1 F= -.38779065E+03 E0= -.38779065E+03  d E =-.816188E-13
  in kB      -5.50654    -5.79139   -11.15193    -0.04767     0.23240     0.43204
  largest force 11.1 meV/Å
point 6
DAV:  14    -0.387790630823E+03   -0.46948E-07   -0.67626E-07  2880   0.120E-02
   1 F= -.38779063E+03 E0= -.38779063E+03  d E =-.225913E-11
  in kB      -5.45744    -5.74265   -11.06411    -0.05474     0.30007     0.42734
  largest force 15.6 meV/Å
point 7
DAV:  14    -0.387790642062E+03   -0.40109E-07   -0.65740E-07  2880   0.127E-02
   1 F= -.38779064E+03 E0= -.38779064E+03  d E =-.281526E-61
  in kB      -5.45971    -5.70696   -11.18362    -0.06355     0.27618     0.45555
  largest force 8.3 meV/Å
point 8
DAV:  14    -0.387790646948E+03   -0.73389E-07   -0.59336E-07  2880   0.126E-02
   1 F= -.38779065E+03 E0= -.38779065E+03  d E =-.590373E-58
  in kB      -5.46320    -5.75045   -11.16736    -0.07930     0.25640     0.42339
  largest force 9.6 meV/Å
point 9
DAV:  14    -0.387790632103E+03   -0.35903E-07   -0.10010E-06  2880   0.155E-02
   1 F= -.38779063E+03 E0= -.38779063E+03  d E =-.130259E-55
  in kB      -5.49281    -5.79679   -11.08861    -0.02086     0.30843     0.46004
  largest force 7.9 meV/Å
point 10
DAV:  14    -0.387790645367E+03   -0.63650E-07   -0.91480E-07  2880   0.149E-02
   1 F= -.38779065E+03 E0= -.38779065E+03  d E =-.183899E-15
  in kB      -5.46624    -5.68863   -11.11747    -0.05623     0.27589     0.44307
  largest force 7.9 meV/Å
point 11
DAV:  14    -0.387790647236E+03   -0.62078E-07   -0.84885E-07  2896   0.152E-02
   1 F= -.38779065E+03 E0= -.38779065E+03  d E =-.341564E-14
  in kB      -5.36724    -5.70141   -11.13244    -0.12671     0.26232     0.42055
  largest force 8.1 meV/Å
point 12
DAV:  14    -0.387790608537E+03    0.20100E-07   -0.84204E-07  2976   0.144E-02
   1 F= -.38779061E+03 E0= -.38779061E+03  d E =-.214021E-13
  in kB      -5.48609    -5.80645   -11.06360     0.03124     0.29949     0.45739
  largest force 8.6 meV/Å
point 13
DAV:  14    -0.387790654712E+03   -0.56476E-07   -0.58008E-07  2880   0.119E-02
   1 F= -.38779065E+03 E0= -.38779065E+03  d E =-.190320E-12
  in kB      -5.48037    -5.68659   -11.10310    -0.09106     0.27100     0.43804
  largest force 9.0 meV/Å
point 14
DAV:  14    -0.387790648740E+03   -0.85929E-07   -0.55904E-07  2880   0.996E-03
   1 F= -.38779065E+03 E0= -.38779065E+03  d E =-.112468E-11
  in kB      -5.38512    -5.74647   -11.13163    -0.04603     0.29650     0.44447
  largest force 10.3 meV/Å
point 15
DAV:  14    -0.387790649323E+03   -0.52522E-07   -0.73062E-07  2880   0.125E-02
   1 F= -.38779065E+03 E0= -.38779065E+03  d E =-.597114E-11
  in kB      -5.49711    -5.77734   -11.08192    -0.01564     0.26229     0.43872
  largest force 6.7 meV/Å
point 16
DAV:  14    -0.387790646476E+03   -0.83903E-07   -0.67566E-07  2880   0.125E-02
   1 F= -.38779065E+03 E0= -.38779065E+03  d E =-.947768E-52
  in kB      -5.47875    -5.70802   -11.13412    -0.08874     0.30723     0.44891
  largest force 9.4 meV/Å
point 17
DAV:  14    -0.387790637852E+03   -0.27449E-07   -0.61447E-07  2880   0.113E-02
   1 F= -.38779064E+03 E0= -.38779064E+03  d E =-.397588E-50
  in kB      -5.41160    -5.73623   -11.13871    -0.04343     0.22395     0.43915
  largest force 11.7 meV/Å
point 18
DAV:  14    -0.387790658722E+03   -0.37173E-07   -0.47095E-07  2880   0.118E-02
   1 F= -.38779066E+03 E0= -.38779066E+03  d E =-.525188E-49
  in kB      -5.44890    -5.73526   -11.07165    -0.02861     0.29646     0.43089
  largest force 7.1 meV/Å
point 19
DAV:  14    -0.387790649506E+03   -0.51579E-07   -0.54664E-07  2688   0.120E-02
   1 F= -.38779065E+03 E0= -.38779065E+03  d E =-.738451E-48
  in kB      -5.50233    -5.78373   -11.09085    -0.02169     0.26204     0.43647
  largest force 4.8 meV/Å
point 20
DAV:  14    -0.387790649770E+03   -0.41437E-08   -0.10523E-07  2352   0.538E-03
   1 F= -.38779065E+03 E0= -.38779065E+03  d E =-.115011E-46
  in kB      -5.49959    -5.78179   -11.08820    -0.02126     0.26263     0.43670
  largest force 2.9 meV/Å
```

The last point's cell, positions and forces are:

```
  volume of cell :      553.99
      direct lattice vectors                 reciprocal lattice vectors
     4.928338800  0.001025200  0.000184000     0.202903646  0.016929441  0.025733226
    -0.787140700  9.438782800 -0.003093300    -0.000023072  0.105952993  0.027622493
    -1.251394500 -3.105274600 11.910013500    -0.000003141  0.000027257  0.083969738

 POSITION                                       TOTAL-FORCE (eV/Angst)
 -----------------------------------------------------------------------------------
      1.50826     -0.68609     11.26441         0.000335      0.000522     -0.000878
     -0.52354      4.58752      6.93845        -0.001207      0.000660      0.001668
      2.32721      8.03927      4.37560         0.000414     -0.000017     -0.000235
      0.65865      6.36862      4.94022         0.001315      0.000083      0.000234
      3.29230      5.44382      8.91251        -0.000472     -0.002268     -0.000168
     -0.65156     -1.24124     10.34934        -0.000406     -0.000883      0.000043
      2.93430      4.94039      0.75611         0.000627     -0.000186      0.001123
      1.81224      1.32949      4.28494         0.000652      0.000417     -0.000498
      1.76559     -0.54252      6.63766        -0.000784     -0.000409     -0.000272
      2.02614     -1.83631      8.63083         0.000797     -0.000676     -0.001429
      3.45782      2.97081      4.84849         0.000783      0.000689      0.000449
      3.08243      7.37823      0.53414         0.001972     -0.000836      0.000769
     -0.05256      3.65946      9.11207         0.000179      0.000239     -0.000208
      2.94066      5.77522      4.98129         0.000363      0.000336     -0.001065
      0.16869      1.02615     10.17727        -0.001940     -0.000068      0.000236
      2.71423      3.26662      7.99407         0.000590     -0.001667     -0.000195
      0.71023      3.22055      0.39204         0.000274     -0.000999      0.000649
      1.91283      6.27244      2.84979        -0.000247      0.000655      0.000671
      2.14064      3.22422      2.83528         0.000979      0.000701      0.001592
      3.95812     -0.88043      7.53265        -0.000304      0.001401     -0.000463
      0.14480      6.02477      0.53207        -0.000053     -0.001526     -0.002002
      1.16929      3.53348      5.05739         0.000296      0.000272      0.000343
      2.32298      2.81275     10.57303        -0.000724     -0.000327      0.001556
      2.43911      0.54972      8.71201        -0.002001     -0.001021      0.000530
      0.44245      1.73633      7.38617        -0.000307      0.000511     -0.000686
     -0.28051      4.62373      3.11524         0.000547     -0.000199      0.000541
      4.33174      0.67777      2.06404         0.000038     -0.002163     -0.001933
      1.28933     -0.08877      0.70516         0.000750     -0.000149      0.000325
      1.96527      6.66931      4.28640        -0.000469      0.000507     -0.000777
      0.16013     -0.20421     10.99525        -0.000168      0.000036      0.000259
     -1.12688      4.26476      8.24849        -0.000553      0.001536     -0.000608
      2.54559     -0.68166      7.87580        -0.000301     -0.000321     -0.000311
      3.62201      6.12262      0.10394        -0.000960      0.000894     -0.000866
      2.12648      2.72893      4.24142         0.000035      0.000315     -0.000421
      0.52746     -0.20991      1.92393         0.001382      0.002008      0.000263
      1.24525      2.15168      8.80973        -0.002224     -0.000967     -0.000004
     -0.40434      4.68155      4.86112         0.000800      0.001519      0.000766
      1.15051      4.70724      1.73130        -0.000389      0.000458      0.000909
     -0.07070      0.35520      5.84377         0.000386      0.000602      0.000554
      2.58812     -2.66536     10.56308        -0.000005      0.000321     -0.000463
 -----------------------------------------------------------------------------------
    total drift:                                0.006071     -0.000562     -0.002240
```

Strain 3 reversed is ε₃ = −1%.

```
point 1
DAV:  12    -0.387743533234E+03    0.72065E-06   -0.18592E-05  5120   0.459E-02
   1 F= -.38774353E+03 E0= -.38774353E+03  d E =-.310357E-11
  in kB       4.51326     4.37738    31.54609     0.05086     0.16070    -1.04844
  largest force 741.4 meV/Å
point 2
DAV:  15    -0.387787205984E+03   -0.65058E-06   -0.61639E-06  4152   0.318E-02
   1 F= -.38778721E+03 E0= -.38778721E+03  d E =-.231549E-18
  in kB      -1.92784    -1.66388     3.37559    -0.02950    -0.27048    -0.20075
  largest force 53.4 meV/Å
point 3
DAV:  13    -0.387787243519E+03   -0.16325E-06   -0.53912E-06  4024   0.374E-02
   1 F= -.38778724E+03 E0= -.38778724E+03  d E =-.742027E-57
  in kB      -1.95579    -1.28894     4.18958    -0.01868     0.03023    -0.42708
  largest force 54.7 meV/Å
point 4
DAV:  11    -0.387787643733E+03   -0.66985E-06   -0.19319E-05  5680   0.546E-02
   1 F= -.38778764E+03 E0= -.38778764E+03  d E =-.122614E-12
  in kB      -1.36673    -0.94229     5.02431    -0.05396     0.27423    -0.47465
  largest force 55.1 meV/Å
point 5
DAV:  14    -0.387787814622E+03    0.45809E-06   -0.18175E-06  3480   0.235E-02
   1 F= -.38778781E+03 E0= -.38778781E+03  d E =-.202188E-50
  in kB      -1.23592    -1.32247     4.82481    -0.08466    -0.26660    -0.35513
  largest force 44.7 meV/Å
point 6
DAV:  14    -0.387788452337E+03    0.71964E-06   -0.20162E-06  3312   0.223E-02
   1 F= -.38778845E+03 E0= -.38778845E+03  d E =-.183268E-43
  in kB      -1.66594    -0.97478     4.71634     0.16825    -0.09824    -0.38669
  largest force 24.8 meV/Å
point 7
DAV:  14    -0.387788339627E+03    0.46623E-06   -0.15514E-06  3312   0.235E-02
   1 F= -.38778834E+03 E0= -.38778834E+03  d E =-.484397E-39
  in kB      -1.55049    -1.04278     4.87444    -0.17716     0.17081    -0.56514
  largest force 20.1 meV/Å
point 8
DAV:  14    -0.387788958015E+03    0.16220E-06   -0.12441E-06  3144   0.205E-02
   1 F= -.38778896E+03 E0= -.38778896E+03  d E =-.115170E-36
  in kB      -1.45176    -1.13000     4.84348    -0.02969     0.03893    -0.39283
  largest force 4.7 meV/Å
point 9
DAV:  14    -0.387788952604E+03   -0.52249E-07   -0.52645E-07  2880   0.110E-02
   1 F= -.38778895E+03 E0= -.38778895E+03  d E =-.646714E-35
  in kB      -1.52532    -1.11497     4.70952    -0.03504    -0.00463    -0.40096
  largest force 8.0 meV/Å
point 10
DAV:  14    -0.387788967772E+03   -0.50302E-07   -0.57484E-07  2784   0.120E-02
   1 F= -.38778897E+03 E0= -.38778897E+03  d E =-.361924E-33
  in kB      -1.55138    -1.14481     4.73093    -0.04528     0.03780    -0.38972
  largest force 6.5 meV/Å
point 11
DAV:  14    -0.387788954575E+03   -0.57575E-07   -0.76023E-07  2880   0.146E-02
   1 F= -.38778895E+03 E0= -.38778895E+03  d E =-.587029E-32
  in kB      -1.44144    -1.13003     4.82319    -0.03594     0.02975    -0.42398
  largest force 8.3 meV/Å
point 12
DAV:  14    -0.387788961981E+03   -0.79803E-07   -0.63695E-07  2880   0.136E-02
   1 F= -.38778896E+03 E0= -.38778896E+03  d E =-.337110E-31
  in kB      -1.51917    -1.14300     4.72678    -0.00660     0.00706    -0.40096
  largest force 7.1 meV/Å
point 13
DAV:  14    -0.387788944141E+03   -0.33306E-07   -0.66145E-07  2856   0.125E-02
   1 F= -.38778894E+03 E0= -.38778894E+03  d E =-.810960E-31
  in kB      -1.55756    -1.11124     4.72201    -0.03874     0.04006    -0.37201
  largest force 7.8 meV/Å
point 14
DAV:  14    -0.387788953332E+03   -0.65502E-07   -0.68388E-07  2904   0.134E-02
   1 F= -.38778895E+03 E0= -.38778895E+03  d E =-.399569E-30
  in kB      -1.50678    -1.16162     4.74769    -0.05570     0.04713    -0.42462
  largest force 7.4 meV/Å
point 15
DAV:  14    -0.387788951813E+03   -0.54697E-07   -0.62977E-07  2880   0.124E-02
   1 F= -.38778895E+03 E0= -.38778895E+03  d E =-.195755E-30
  in kB      -1.48222    -1.11219     4.85820     0.01915    -0.02246    -0.39842
  largest force 7.7 meV/Å
point 16
DAV:  14    -0.387788946597E+03   -0.10304E-06   -0.79281E-07  2904   0.142E-02
   1 F= -.38778895E+03 E0= -.38778895E+03  d E =-.538553E-30
  in kB      -1.51769    -1.08496     4.66634    -0.03162     0.07444    -0.37183
  largest force 10.6 meV/Å
point 17
DAV:  14    -0.387788946856E+03   -0.68609E-07   -0.90451E-07  2952   0.148E-02
   1 F= -.38778895E+03 E0= -.38778895E+03  d E =-.166960E-29
  in kB      -1.62885    -1.17978     4.72952    -0.03895     0.00333    -0.41682
  largest force 9.8 meV/Å
point 18
DAV:  14    -0.387788918977E+03   -0.65549E-07   -0.95192E-07  2928   0.145E-02
   1 F= -.38778892E+03 E0= -.38778892E+03  d E =-.101658E-29
  in kB      -1.39113    -1.10287     4.88047    -0.04234     0.01738    -0.40275
  largest force 12.3 meV/Å
point 19
DAV:  14    -0.387788958051E+03   -0.73949E-07   -0.64106E-07  2872   0.123E-02
   1 F= -.38778896E+03 E0= -.38778896E+03  d E =-.276294E-29
  in kB      -1.44587    -1.11740     4.85393    -0.03415     0.03456    -0.39555
  largest force 9.1 meV/Å
point 20
DAV:  14    -0.387788958522E+03   -0.12406E-07   -0.12296E-07  2408   0.541E-03
   1 F= -.38778896E+03 E0= -.38778896E+03  d E =-.371622E-29
  in kB      -1.45479    -1.12423     4.84733    -0.03371     0.03534    -0.39364
  largest force 4.5 meV/Å
```

The last point's cell, positions and forces are:

```
  volume of cell :      543.02
      direct lattice vectors                 reciprocal lattice vectors
     4.928338800  0.001025200  0.000180400     0.202903645  0.016929441  0.026253089
    -0.787140700  9.438782800 -0.003032100    -0.000023072  0.105952993  0.028180523
    -1.251394500 -3.105274600 11.674171700    -0.000003141  0.000027257  0.085666096

 POSITION                                       TOTAL-FORCE (eV/Angst)
 -----------------------------------------------------------------------------------
      1.49657     -0.69840     11.05047         0.001881      0.000584     -0.000042
     -0.50242      4.63381      6.84623         0.002521      0.002237     -0.000117
      2.33160      8.06832      4.25888         0.000227      0.001665      0.000191
      0.67380      6.40188      4.86776        -0.000883     -0.000390      0.001457
      3.27197      5.41517      8.81733        -0.003387     -0.000758      0.000695
     -0.65436     -1.27961     10.12519         0.000600     -0.002522      0.000005
      2.95451      4.93008      0.73398        -0.000252     -0.000465     -0.000630
      1.83761      1.35712      4.25374        -0.000477      0.000282     -0.001226
      1.71355     -0.55957      6.45994         0.001910      0.001571     -0.000594
      2.00840     -1.85417      8.44181         0.000171     -0.001835     -0.001638
      3.48032      3.00231      4.79903         0.000155      0.000223      0.001258
      3.10541      7.37248      0.53856        -0.001858      0.002122      0.000151
     -0.07971      3.62178      8.97983         0.001971     -0.000099      0.001813
      2.95918      5.82390      4.92405         0.001432     -0.000165      0.001359
      0.14988      0.99568      9.94649        -0.000679     -0.000018      0.000441
      2.70469      3.27694      7.80141        -0.001952     -0.002590     -0.002285
      0.68632      3.19835      0.39066        -0.000593      0.000008     -0.000664
      1.92764      6.26579      2.78497         0.000433     -0.000189     -0.001250
      2.16434      3.22745      2.78214         0.000797      0.002391      0.000931
      3.92405     -0.89438      7.32207         0.000726     -0.000337      0.000268
      0.16405      6.01810      0.49012         0.000058      0.000082      0.001876
      1.19318      3.57628      4.99260        -0.000538     -0.000841      0.000776
      2.31355      2.82005     10.32715         0.001072      0.000314     -0.002985
      2.42109      0.53748      8.51399        -0.001205     -0.001839      0.001870
      0.42561      1.75313      7.18543         0.000983     -0.000561     -0.000496
     -0.27896      4.64109      3.05637        -0.001272      0.000612      0.001770
      4.34369      0.68186      1.99383        -0.000135      0.000550     -0.002059
      1.33391     -0.13142      0.71173        -0.003769     -0.002305      0.000531
      1.97850      6.69386      4.20881        -0.000523     -0.000729     -0.000357
      0.14706     -0.23406     10.76572        -0.000467      0.000817      0.001033
     -1.13928      4.25477      8.12562         0.001403      0.000929     -0.000078
      2.51562     -0.69944      7.68000         0.000022     -0.000156     -0.000138
      3.63570      6.11860      0.09306         0.000554     -0.001294      0.000928
      2.14905      2.75773      4.19566         0.000574      0.000692     -0.000034
      0.53714     -0.21696      1.91011        -0.000291      0.001810     -0.000685
      1.23637      2.13524      8.61254        -0.000364     -0.000934      0.000140
     -0.39026      4.71962      4.80122         0.001173     -0.001083     -0.000630
      1.16069      4.69824      1.68915        -0.000499      0.001344     -0.001358
     -0.09779      0.37030      5.65156        -0.000493     -0.000540     -0.000993
      2.56854     -2.69325     10.37247         0.000976      0.001421      0.000764
 -----------------------------------------------------------------------------------
    total drift:                                0.016046     -0.000712      0.015098
```

Strain 4 is ε₄ = 1.5%.

```
point 1
DAV:  14    -0.387760574689E+03    0.32366E-06   -0.33745E-06  3840   0.255E-02
   1 F= -.38776057E+03 E0= -.38776057E+03  d E =-.526692E-11
  in kB      -2.88313    -5.10037    -3.23272     0.68889   -16.70286     0.00623
  largest force 589.1 meV/Å
point 2
DAV:  15    -0.387796358439E+03   -0.54036E-06   -0.36275E-06  3680   0.280E-02
   1 F= -.38779636E+03 E0= -.38779636E+03  d E =-.135027E-19
  in kB      -4.17184    -2.87398    -3.10371     0.48269    -2.03365     0.58662
  largest force 79.2 meV/Å
point 3
DAV:  13    -0.387790339537E+03    0.34527E-06   -0.85129E-06  4800   0.378E-02
   1 F= -.38779034E+03 E0= -.38779034E+03  d E =-.987816E-13
  in kB      -3.54705    -3.26321    -3.95564    -0.61169    -1.19215     0.97106
  largest force 408.2 meV/Å
point 4
DAV:  12    -0.387797498150E+03   -0.13049E-05   -0.82221E-06  4704   0.344E-02
   1 F= -.38779750E+03 E0= -.38779750E+03  d E =-.439924E-15
  in kB      -2.89922    -2.98060    -2.73756    -0.07034    -2.35890     0.09030
  largest force 83.8 meV/Å
point 5
DAV:  14    -0.387798171138E+03    0.43303E-07   -0.95969E-07  3456   0.163E-02
   1 F= -.38779817E+03 E0= -.38779817E+03  d E =-.240553E-12
  in kB      -3.54719    -3.07154    -3.27403     0.43942    -2.30802     0.54660
  largest force 50.4 meV/Å
point 6
DAV:  14    -0.387798264219E+03   -0.16815E-07   -0.10489E-06  3192   0.180E-02
   1 F= -.38779826E+03 E0= -.38779826E+03  d E =-.774794E-49
  in kB      -3.89725    -3.10047    -3.53669     0.26163    -1.88354     0.71883
  largest force 83.3 meV/Å
point 7
DAV:  14    -0.387798365652E+03   -0.89360E-07   -0.49582E-07  2880   0.120E-02
   1 F= -.38779837E+03 E0= -.38779837E+03  d E =-.647413E-43
  in kB      -3.35220    -2.94848    -3.25720     0.05035    -1.74498     0.45676
  largest force 32.6 meV/Å
point 8
DAV:  14    -0.387798423854E+03    0.44285E-07   -0.79180E-07  3024   0.148E-02
   1 F= -.38779842E+03 E0= -.38779842E+03  d E =-.126987E-38
  in kB      -3.13873    -2.91662    -2.96549     0.08931    -1.86139     0.31546
  largest force 46.1 meV/Å
point 9
DAV:  14    -0.387798502857E+03   -0.36249E-07   -0.56963E-07  2880   0.119E-02
   1 F= -.38779850E+03 E0= -.38779850E+03  d E =-.485893E-38
  in kB      -3.45635    -3.00228    -3.21753     0.13890    -2.02966     0.48611
  largest force 14.6 meV/Å
point 10
DAV:  14    -0.387798451795E+03   -0.56083E-07   -0.69189E-07  2880   0.114E-02
   1 F= -.38779845E+03 E0= -.38779845E+03  d E =-.637983E-37
  in kB      -3.55690    -3.12944    -3.30649     0.19681    -2.14144     0.52691
  largest force 17.4 meV/Å
point 11
DAV:  14    -0.387798500729E+03   -0.54162E-07   -0.65395E-07  2896   0.130E-02
   1 F= -.38779850E+03 E0= -.38779850E+03  d E =-.180217E-36
  in kB      -3.33126    -2.99394    -3.13859     0.15089    -1.96047     0.42590
  largest force 10.2 meV/Å
point 12
DAV:  14    -0.387798475994E+03   -0.48840E-07   -0.76960E-07  2952   0.141E-02
   1 F= -.38779848E+03 E0= -.38779848E+03  d E =-.362410E-36
  in kB      -3.42988    -3.00351    -3.17449     0.13281    -1.93850     0.43379
  largest force 13.9 meV/Å
point 13
DAV:  14    -0.387798481780E+03   -0.29391E-07   -0.75587E-07  3088   0.125E-02
   1 F= -.38779848E+03 E0= -.38779848E+03  d E =-.116466E-35
  in kB      -3.45108    -3.00036    -3.20319     0.10667    -2.10240     0.45486
  largest force 7.2 meV/Å
point 14
DAV:  14    -0.387798475645E+03   -0.65284E-07   -0.65613E-07  3120   0.117E-02
   1 F= -.38779848E+03 E0= -.38779848E+03  d E =-.120855E-35
  in kB      -3.50934    -3.09182    -3.33549     0.22974    -1.99797     0.52031
  largest force 25.0 meV/Å
point 15
DAV:  14    -0.387798494586E+03   -0.20027E-07   -0.53764E-07  2880   0.108E-02
   1 F= -.38779849E+03 E0= -.38779849E+03  d E =-.211669E-35
  in kB      -3.36392    -2.95604    -3.10457     0.13438    -1.95687     0.41713
  largest force 23.4 meV/Å
point 16
DAV:  14    -0.387798509562E+03   -0.71850E-07   -0.57957E-07  2864   0.123E-02
   1 F= -.38779851E+03 E0= -.38779851E+03  d E =-.246767E-35
  in kB      -3.41762    -3.03316    -3.25725     0.15487    -1.95801     0.45906
  largest force 13.2 meV/Å
point 17
DAV:  14    -0.387798495533E+03   -0.33819E-07   -0.56470E-07  2856   0.115E-02
   1 F= -.38779850E+03 E0= -.38779850E+03  d E =-.373093E-35
  in kB      -3.46314    -3.04781    -3.25427     0.17963    -2.03213     0.46366
  largest force 7.2 meV/Å
point 18
DAV:  14    -0.387798513107E+03   -0.48061E-07   -0.62799E-07  2856   0.120E-02
   1 F= -.38779851E+03 E0= -.38779851E+03  d E =-.400343E-35
  in kB      -3.44969    -3.00721    -3.22006     0.16425    -1.97448     0.48137
  largest force 8.1 meV/Å
point 19
DAV:  14    -0.387798495501E+03   -0.49968E-07   -0.54092E-07  2856   0.109E-02
   1 F= -.38779850E+03 E0= -.38779850E+03  d E =-.578528E-35
  in kB      -3.46257    -3.04825    -3.24696     0.18057    -2.03291     0.46203
  largest force 9.1 meV/Å
point 20
DAV:  14    -0.387798495826E+03   -0.11587E-07   -0.10918E-07  2400   0.520E-03
   1 F= -.38779850E+03 E0= -.38779850E+03  d E =-.694282E-35
  in kB      -3.46962    -3.05581    -3.25689     0.18060    -2.03236     0.46211
  largest force 4.2 meV/Å
```

The last point's cell, positions and forces are:

```
  volume of cell :      548.47
      direct lattice vectors                 reciprocal lattice vectors
     4.928338800  0.001026600  0.000189900     0.202903645  0.016735453  0.025865042
    -0.787140700  9.438759800  0.067728200    -0.000023073  0.105749701  0.027105595
    -1.251394500 -3.016833900 11.768803000    -0.000003141 -0.000608848  0.084814001

 POSITION                                       TOTAL-FORCE (eV/Angst)
 -----------------------------------------------------------------------------------
      1.50814     -0.61713     11.17890         0.000143      0.000388      0.000382
     -0.52785      4.68749      6.91482         0.000226     -0.001775      0.000397
      2.31331      8.11022      4.32407        -0.000327     -0.001526      0.002124
      0.66226      6.43754      4.92235        -0.001527     -0.000146     -0.000698
      3.26423      5.47342      8.90260        -0.000154     -0.001656     -0.003517
     -0.65006     -1.20177     10.27998         0.000875     -0.000022      0.001072
      2.95484      4.93573      0.78270         0.000564      0.001049     -0.000911
      1.81785      1.39623      4.32214        -0.000070     -0.000547      0.000471
      1.76369     -0.50333      6.54992        -0.000735     -0.000968      0.000841
      2.01019     -1.78019      8.55310        -0.000866      0.000497      0.001156
      3.47124      3.03391      4.87010        -0.001532     -0.000977     -0.000501
      3.10904      7.37094      0.54718         0.002478     -0.000399     -0.000793
     -0.07821      3.68523      9.05182        -0.000971      0.000615      0.000863
      2.94839      5.85857      4.95861        -0.001765     -0.002876      0.000459
      0.15711      1.06963     10.06950         0.000586     -0.000579     -0.001412
      2.69756      3.32943      7.89840        -0.000562      0.001877      0.000052
      0.71059      3.20712      0.43894        -0.000144      0.000955     -0.000345
      1.90462      6.31798      2.82802        -0.000164      0.001261      0.000006
      2.16016      3.26680      2.85415        -0.000802      0.000815     -0.001208
      3.95209     -0.83915      7.45853        -0.001290     -0.000657      0.000235
      0.16540      6.01261      0.51048         0.000062     -0.000888     -0.000641
      1.18483      3.61585      5.06581         0.000012     -0.001395     -0.001056
      2.30878      2.87867     10.44643         0.000485      0.001536      0.000771
      2.43154      0.60505      8.61663         0.000299     -0.000721     -0.001107
      0.43073      1.78992      7.28328        -0.000469     -0.000560      0.000264
     -0.27629      4.66635      3.11503         0.000071      0.000533     -0.000136
      4.32778      0.69194      1.97440         0.000585     -0.001352     -0.002522
      1.36866     -0.15333      0.79060         0.002454      0.001867      0.002904
      1.96375      6.73554      4.25698         0.000204      0.001032      0.000343
      0.15530     -0.14780     10.90455        -0.001064     -0.000324      0.000812
     -1.14838      4.31851      8.20652         0.000104      0.002510      0.000496
      2.53857     -0.63466      7.79157         0.000116      0.001455      0.000038
      3.63533      6.11137      0.11399        -0.000025      0.000634     -0.000046
      2.13860      2.79493      4.26740        -0.000425      0.001058      0.001369
      0.52098     -0.21109      1.95436         0.002721     -0.000935      0.000602
      1.23342      2.20102      8.70912        -0.000258      0.001895      0.000275
     -0.39930      4.75480      4.86013        -0.000987     -0.002094     -0.001414
      1.16038      4.72306      1.74030         0.000175      0.000181      0.000270
     -0.07428      0.39144      5.75808         0.000894      0.000186      0.000154
      2.55580     -2.59865     10.49338         0.001081      0.000052     -0.000051
 -----------------------------------------------------------------------------------
    total drift:                                0.009117     -0.005318     -0.012312
```

Strain 4 reversed is ε₄ = −1.5%.

```
point 1
DAV:  12    -0.387759215895E+03    0.15633E-06   -0.18555E-05  5000   0.442E-02
   1 F= -.38775922E+03 E0= -.38775922E+03  d E =-.929022E-62
  in kB      -4.06617    -1.45828    -3.13755    -0.78696    16.93852     0.03566
  largest force 587.2 meV/Å
point 2
DAV:  14    -0.387794589469E+03   -0.87391E-06   -0.19679E-05  5872   0.409E-02
   1 F= -.38779459E+03 E0= -.38779459E+03  d E =-.566559E-36
  in kB      -3.96663    -4.20567    -3.84770     0.28955     2.65142    -0.21597
  largest force 84.6 meV/Å
point 3
DAV:  13    -0.387793891192E+03   -0.40412E-06   -0.83322E-06  4552   0.408E-02
   1 F= -.38779389E+03 E0= -.38779389E+03  d E =-.254228E-23
  in kB      -3.78476    -3.75044    -3.46511    -0.17977     2.55343    -0.10676
  largest force 128.6 meV/Å
point 4
DAV:  12    -0.387795633204E+03   -0.15510E-05   -0.14077E-05  4856   0.376E-02
   1 F= -.38779563E+03 E0= -.38779563E+03  d E =-.271520E-19
  in kB      -3.48967    -3.91873    -3.53044    -0.07555     2.97245    -0.23376
  largest force 29.4 meV/Å
point 5
DAV:  14    -0.387796094974E+03   -0.63847E-07   -0.71009E-07  2984   0.127E-02
   1 F= -.38779609E+03 E0= -.38779609E+03  d E =-.130909E-14
  in kB      -3.58476    -3.93278    -3.56398    -0.22126     2.96264    -0.23964
  largest force 21.3 meV/Å
point 6
DAV:  14    -0.387796260410E+03   -0.54784E-07   -0.76224E-07  2952   0.139E-02
   1 F= -.38779626E+03 E0= -.38779626E+03  d E =-.757527E-11
  in kB      -3.82773    -3.92842    -3.69418    -0.11774     2.70763    -0.14715
  largest force 52.0 meV/Å
point 7
DAV:  14    -0.387796351940E+03   -0.24393E-07   -0.84946E-07  2904   0.147E-02
   1 F= -.38779635E+03 E0= -.38779635E+03  d E =-.225210E-56
  in kB      -3.69392    -3.82190    -3.54817    -0.28958     2.59324    -0.30732
  largest force 23.2 meV/Å
point 8
DAV:  14    -0.387796395270E+03   -0.27467E-07   -0.66241E-07  2896   0.121E-02
   1 F= -.38779640E+03 E0= -.38779640E+03  d E =-.372932E-14
  in kB      -3.54389    -3.70635    -3.37036    -0.35108     2.51354    -0.42055
  largest force 40.0 meV/Å
point 9
DAV:  14    -0.387796384430E+03   -0.53707E-07   -0.71356E-07  2880   0.126E-02
   1 F= -.38779638E+03 E0= -.38779638E+03  d E =-.853759E-12
  in kB      -3.74111    -3.83852    -3.54625    -0.25603     2.59888    -0.29167
  largest force 15.5 meV/Å
point 10
DAV:  14    -0.387796422077E+03   -0.59346E-07   -0.71266E-07  2880   0.137E-02
   1 F= -.38779642E+03 E0= -.38779642E+03  d E =-.230084E-50
  in kB      -3.72041    -3.80198    -3.54636    -0.31369     2.56142    -0.32569
  largest force 12.5 meV/Å
point 11
DAV:  14    -0.387796421160E+03   -0.47574E-07   -0.56499E-07  2880   0.116E-02
   1 F= -.38779642E+03 E0= -.38779642E+03  d E =-.255041E-47
  in kB      -3.62242    -3.78255    -3.50819    -0.29597     2.57714    -0.36032
  largest force 11.1 meV/Å
point 12
DAV:  14    -0.387796412874E+03   -0.33939E-07   -0.63710E-07  2880   0.122E-02
   1 F= -.38779641E+03 E0= -.38779641E+03  d E =-.231582E-44
  in kB      -3.72737    -3.81136    -3.50101    -0.31032     2.53464    -0.35907
  largest force 10.5 meV/Å
point 13
DAV:  14    -0.387796395791E+03   -0.23720E-07   -0.78749E-07  2880   0.129E-02
   1 F= -.38779640E+03 E0= -.38779640E+03  d E =-.312725E-43
  in kB      -3.65326    -3.81667    -3.52932    -0.30389     2.55243    -0.29957
  largest force 11.8 meV/Å
point 14
DAV:  14    -0.387796416583E+03   -0.76190E-07   -0.92001E-07  2920   0.153E-02
   1 F= -.38779642E+03 E0= -.38779642E+03  d E =-.281427E-42
  in kB      -3.69287    -3.80114    -3.52402    -0.31008     2.55519    -0.36109
  largest force 9.3 meV/Å
point 15
DAV:  14    -0.387796411597E+03   -0.44583E-07   -0.67466E-07  2880   0.122E-02
   1 F= -.38779641E+03 E0= -.38779641E+03  d E =-.417359E-42
  in kB      -3.65924    -3.80411    -3.48948    -0.29478     2.55639    -0.35995
  largest force 11.1 meV/Å
point 16
DAV:  14    -0.387796365340E+03   -0.72119E-07   -0.80027E-07  2920   0.136E-02
   1 F= -.38779637E+03 E0= -.38779637E+03  d E =-.160117E-41
  in kB      -3.68725    -3.80055    -3.49272    -0.36168     2.50003    -0.33200
  largest force 9.0 meV/Å
point 17
DAV:  14    -0.387796379539E+03    0.10295E-08   -0.96476E-07  2880   0.158E-02
   1 F= -.38779638E+03 E0= -.38779638E+03  d E =-.154865E-40
  in kB      -3.67324    -3.76240    -3.52432    -0.30583     2.54042    -0.30029
  largest force 15.8 meV/Å
point 18
DAV:  14    -0.387796419724E+03   -0.64472E-07   -0.85004E-07  2976   0.137E-02
   1 F= -.38779642E+03 E0= -.38779642E+03  d E =-.536761E-41
  in kB      -3.67416    -3.83391    -3.46047    -0.29111     2.52914    -0.39706
  largest force 13.5 meV/Å
point 19
DAV:  14    -0.387796365467E+03   -0.72137E-07   -0.52396E-07  2880   0.100E-02
   1 F= -.38779637E+03 E0= -.38779637E+03  d E =-.174128E-40
  in kB      -3.69010    -3.80300    -3.49610    -0.36307     2.49775    -0.32968
  largest force 8.5 meV/Å
point 20
DAV:  14    -0.387796365876E+03   -0.12642E-07   -0.11572E-07  2592   0.565E-03
   1 F= -.38779637E+03 E0= -.38779637E+03  d E =-.316559E-40
  in kB      -3.70694    -3.81989    -3.51213    -0.36427     2.49689    -0.33056
  largest force 8.3 meV/Å
```

The last point's cell, positions and forces are:

```
  volume of cell :      548.47
      direct lattice vectors                 reciprocal lattice vectors
     4.928338800  0.001023800  0.000174500     0.202903646  0.017125334  0.026118998
    -0.787140700  9.438805800 -0.073853600    -0.000023071  0.106168205  0.028694979
    -1.251394500 -3.193715300 11.815382200    -0.000003141  0.000663365  0.084814410

 POSITION                                       TOTAL-FORCE (eV/Angst)
 -----------------------------------------------------------------------------------
      1.49658     -0.76548     11.13868         0.000228      0.000306     -0.001663
     -0.49994      4.53556      6.86885        -0.000084     -0.000709      0.000167
      2.34386      8.00253      4.30350         0.001010     -0.000307      0.000686
      0.67244      6.33669      4.88543         0.001186     -0.001294      0.001174
      3.29786      5.38284      8.82789        -0.001786     -0.000211     -0.001628
     -0.65564     -1.32092     10.19870         0.001835     -0.001850      0.002517
      2.93299      4.93347      0.70692        -0.000250      0.001007      0.000215
      1.83191      1.29454      4.22179         0.000363     -0.000023     -0.000911
      1.71681     -0.60142      6.54766         0.004121      0.001352     -0.000277
      2.02424     -1.91034      8.52093        -0.000177     -0.003138      0.000003
      3.46813      2.94289      4.78033         0.001035     -0.001066     -0.001680
      3.07974      7.37752      0.52783        -0.001130     -0.000108     -0.003360
     -0.05512      3.59409      9.03794        -0.001203      0.000378      0.000979
      2.95495      5.74890      4.94824         0.001066     -0.000368     -0.000029
      0.15976      0.95071     10.05446        -0.002101     -0.000094      0.000141
      2.72016      3.21174      7.89452        -0.001050     -0.001137     -0.000276
      0.68549      3.21226      0.34565         0.000166      0.000317     -0.000148
      1.93834      6.21879      2.80646        -0.000748     -0.000237      0.000392
      2.14486      3.18701      2.76659         0.000928      0.000912     -0.000912
      3.93069     -0.93672      7.39752         0.000175      0.004722      0.003330
      0.14331      6.02644      0.50890        -0.001236      0.000405      0.000395
      1.17955      3.49942      4.98789         0.001398     -0.000553     -0.000564
      2.32497      2.75399     10.45304        -0.000145     -0.001089      0.000567
      2.42884      0.48152      8.60905        -0.006296     -0.000872      0.002068
      0.43779      1.69584      7.28612        -0.000051      0.001185     -0.000886
     -0.28281      4.60075      3.05904         0.000307     -0.000320     -0.000094
      4.34785      0.66266      2.06442         0.005981      0.002050      0.001434
      1.25676     -0.07513      0.62779         0.000287     -0.004892     -0.003868
      1.98149      6.63133      4.23662         0.000085     -0.000268     -0.000504
      0.15100     -0.29035     10.85824        -0.001764     -0.000976      0.000321
     -1.11947      4.19965      8.16707         0.000034      0.001340     -0.000239
      2.52331     -0.74797      7.76488         0.002654      0.001030     -0.003878
      3.62166      6.12774      0.08229        -0.000301      0.000661      0.000120
      2.13774      2.69575      4.17368        -0.000070     -0.000643      0.000403
      0.54292     -0.21645      1.87405        -0.004736      0.003679      0.005727
      1.24723      2.08339      8.71163        -0.001078      0.000012      0.000259
     -0.39418      4.65044      4.80491         0.002083      0.001532      0.000449
      1.15017      4.68289      1.68168         0.000283      0.001025     -0.000633
     -0.09190      0.32964      5.73461        -0.000707     -0.001269      0.000525
      2.59644     -2.75812     10.44751        -0.000311     -0.000490     -0.000323
 -----------------------------------------------------------------------------------
    total drift:                                0.015279      0.002918      0.011206
```

Strain 5 is ε₅ = 1.5%.

```
point 1
DAV:  14    -0.387760011390E+03    0.48020E-06   -0.33207E-06  3800   0.261E-02
   1 F= -.38776001E+03 E0= -.38776001E+03  d E =-.215498E-54
  in kB      -3.26685    -2.73358    -1.54806     0.51271     0.07275   -16.75840
  largest force 616.1 meV/Å
point 2
DAV:  15    -0.387791834424E+03   -0.79839E-07   -0.35028E-06  3520   0.289E-02
   1 F= -.38779183E+03 E0= -.38779183E+03  d E =-.449382E-35
  in kB      -4.27506    -4.42168    -3.20138     0.63685     0.37770    -3.22669
  largest force 32.6 meV/Å
point 3
DAV:  12    -0.387790398407E+03   -0.17201E-05   -0.11040E-05  4624   0.415E-02
   1 F= -.38779040E+03 E0= -.38779040E+03  d E =-.138825E-21
  in kB      -3.66732    -3.87248    -2.68458     0.34243     0.62173    -3.51857
  largest force 94.9 meV/Å
point 4
DAV:  12    -0.387792673582E+03   -0.17035E-06   -0.76152E-06  4288   0.334E-02
   1 F= -.38779267E+03 E0= -.38779267E+03  d E =-.509675E-18
  in kB      -3.86852    -4.16932    -2.66851     0.40207     0.33925    -3.95792
  largest force 19.0 meV/Å
point 5
DAV:  14    -0.387792707533E+03   -0.95333E-07   -0.93399E-07  3024   0.146E-02
   1 F= -.38779271E+03 E0= -.38779271E+03  d E =-.203298E-12
  in kB      -4.00046    -4.04918    -2.74663     0.67292     0.49881    -4.07073
  largest force 16.2 meV/Å
point 6
DAV:  14    -0.387792829248E+03   -0.74953E-07   -0.74887E-07  2904   0.121E-02
   1 F= -.38779283E+03 E0= -.38779283E+03  d E =-.113805E-58
  in kB      -3.91254    -4.17211    -2.79667     0.50863     0.47849    -3.92180
  largest force 7.6 meV/Å
point 7
DAV:  14    -0.387792788008E+03   -0.76361E-08   -0.92539E-07  2880   0.143E-02
   1 F= -.38779279E+03 E0= -.38779279E+03  d E =-.889754E-15
  in kB      -3.96976    -4.23868    -2.75360     0.49548     0.42784    -3.84707
  largest force 12.6 meV/Å
point 8
DAV:  14    -0.387792852677E+03   -0.48909E-07   -0.75137E-07  2880   0.127E-02
   1 F= -.38779285E+03 E0= -.38779285E+03  d E =-.265578E-12
  in kB      -3.92197    -4.14107    -2.74018     0.56707     0.51696    -3.91775
  largest force 8.1 meV/Å
point 9
DAV:  14    -0.387792803040E+03   -0.15059E-06   -0.10710E-06  2880   0.170E-02
   1 F= -.38779280E+03 E0= -.38779280E+03  d E =-.807878E-51
  in kB      -3.95489    -4.15844    -2.88689     0.52425     0.53522    -3.94190
  largest force 11.4 meV/Å
point 10
DAV:  14    -0.387792849146E+03   -0.28391E-07   -0.10080E-06  3000   0.149E-02
   1 F= -.38779285E+03 E0= -.38779285E+03  d E =-.183583E-47
  in kB      -3.92114    -4.18223    -2.76302     0.53808     0.48824    -3.92128
  largest force 10.1 meV/Å
point 11
DAV:  14    -0.387792844374E+03   -0.90829E-07   -0.88888E-07  2912   0.125E-02
   1 F= -.38779284E+03 E0= -.38779284E+03  d E =-.758180E-45
  in kB      -3.95672    -4.16092    -2.76464     0.53491     0.55565    -3.86095
  largest force 9.0 meV/Å
point 12
DAV:  14    -0.387792845169E+03   -0.78213E-07   -0.98542E-07  2896   0.153E-02
   1 F= -.38779285E+03 E0= -.38779285E+03  d E =-.286063E-42
  in kB      -3.90318    -4.14334    -2.81649     0.54920     0.54633    -3.89861
  largest force 11.4 meV/Å
point 13
DAV:  14    -0.387792811211E+03   -0.36380E-08   -0.92218E-07  2912   0.147E-02
   1 F= -.38779281E+03 E0= -.38779281E+03  d E =-.697611E-41
  in kB      -3.95381    -4.14534    -2.78315     0.54691     0.49950    -3.95991
  largest force 8.4 meV/Å
point 14
DAV:  14    -0.387792857726E+03   -0.64243E-07   -0.91924E-07  2880   0.127E-02
   1 F= -.38779286E+03 E0= -.38779286E+03  d E =-.102666E-39
  in kB      -3.92242    -4.16826    -2.72901     0.54558     0.59492    -3.85393
  largest force 10.1 meV/Å
point 15
DAV:  14    -0.387792854806E+03   -0.43114E-07   -0.71906E-07  2880   0.131E-02
   1 F= -.38779285E+03 E0= -.38779285E+03  d E =-.126698E-38
  in kB      -3.93390    -4.15514    -2.79262     0.56940     0.51622    -3.90063
  largest force 10.9 meV/Å
point 16
DAV:  14    -0.387792797084E+03   -0.22919E-07   -0.88621E-07  2904   0.150E-02
   1 F= -.38779280E+03 E0= -.38779280E+03  d E =-.225989E-38
  in kB      -3.93483    -4.13027    -2.81730     0.55203     0.55245    -3.88610
  largest force 8.2 meV/Å
point 17
DAV:  14    -0.387792856497E+03   -0.11035E-06   -0.10254E-06  2920   0.151E-02
   1 F= -.38779286E+03 E0= -.38779286E+03  d E =-.331310E-38
  in kB      -3.94059    -4.19745    -2.74103     0.56747     0.56185    -3.92670
  largest force 13.5 meV/Å
point 18
DAV:  14    -0.387792837560E+03   -0.53747E-07   -0.94530E-07  2880   0.124E-02
   1 F= -.38779284E+03 E0= -.38779284E+03  d E =-.336687E-38
  in kB      -3.90124    -4.09961    -2.76690     0.55581     0.57622    -3.85624
  largest force 17.9 meV/Å
point 19
DAV:  14    -0.387792829123E+03   -0.56702E-07   -0.69018E-07  2888   0.120E-02
   1 F= -.38779283E+03 E0= -.38779283E+03  d E =-.112930E-37
  in kB      -3.91379    -4.17996    -2.80054     0.51362     0.47830    -3.92263
  largest force 7.1 meV/Å
point 20
DAV:  14    -0.387792829555E+03   -0.12453E-07   -0.13976E-07  2568   0.632E-03
   1 F= -.38779283E+03 E0= -.38779283E+03  d E =-.163170E-37
  in kB      -3.92022    -4.18156    -2.80499     0.51157     0.47729    -3.92195
  largest force 4.2 meV/Å
```

The last point's cell, positions and forces are:

```
  volume of cell :      548.47
      direct lattice vectors                 reciprocal lattice vectors
     4.928340200  0.001025200  0.037144700     0.202720118  0.016929442  0.024470157
    -0.787163700  9.438782800 -0.008966300    -0.000232325  0.105952993  0.027900460
    -1.162953800 -3.105274600 11.782707100    -0.000639247  0.000027258  0.084814230

 POSITION                                       TOTAL-FORCE (eV/Angst)
 -----------------------------------------------------------------------------------
      1.57980     -0.68908     11.16378        -0.000464      0.000214      0.001298
     -0.46333      4.62778      6.88550        -0.001083     -0.000521      0.001028
      2.35639      8.06180      4.31880        -0.000602      0.001567     -0.000689
      0.68068      6.40220      4.90248         0.000178      0.001491      0.000380
      3.33407      5.41852      8.90652        -0.001249     -0.002467     -0.001720
     -0.57744     -1.26154     10.24666         0.000907     -0.001091      0.001075
      2.96490      4.92938      0.76253         0.000227     -0.000306     -0.001862
      1.85551      1.35183      4.27669        -0.000202      0.001923      0.000609
      1.81208     -0.56730      6.57356         0.001173     -0.000864     -0.000125
      2.07942     -1.85075      8.57090         0.000836     -0.001003     -0.000681
      3.48450      3.00238      4.84653         0.000183      0.001197      0.000868
      3.11839      7.37077      0.55868         0.000276     -0.002273     -0.003302
     -0.00184      3.63996      9.03100         0.000268      0.000979      0.000762
      2.96296      5.81090      4.98050        -0.000668      0.001318     -0.001301
      0.23073      1.01136     10.07183        -0.000718     -0.000373      0.000380
      2.77508      3.26653      7.91451         0.000848     -0.003080     -0.000965
      0.69275      3.20747      0.41281        -0.000714      0.001130     -0.000401
      1.95258      6.26547      2.82988        -0.000868      0.000638     -0.000833
      2.17915      3.23574      2.81804         0.000136      0.001881      0.000475
      4.00937     -0.90740      7.46488         0.000989     -0.000270      0.000929
      0.17537      6.01040      0.48276        -0.003971      0.000934      0.000740
      1.19292      3.56195      5.02460         0.001049      0.002169      0.001457
      2.40793      2.81361     10.45681         0.003026     -0.002508      0.000015
      2.49964      0.53910      8.63139         0.000119     -0.001772      0.001001
      0.50989      1.73049      7.28959        -0.000076     -0.000334      0.000521
     -0.26357      4.65070      3.08180        -0.001347      0.000085      0.000304
      4.33956      0.67823      2.05767         0.000817      0.002170     -0.002750
      1.33079     -0.11223      0.72487         0.001299     -0.002014      0.001736
      1.99345      6.69052      4.25682         0.000812     -0.000467      0.000520
      0.22890     -0.22059     10.88935         0.002058     -0.001037      0.000683
     -1.07447      4.25888      8.17974        -0.000802      0.001866     -0.000751
      2.59782     -0.70249      7.80690         0.000621      0.000575      0.001319
      3.64774      6.11560      0.11388         0.003324      0.000622      0.002025
      2.16004      2.75459      4.22761        -0.001403     -0.003100     -0.002258
      0.53886     -0.21122      1.92575        -0.003174     -0.001125      0.002308
      1.30662      2.13789      8.71865         0.001090      0.001021     -0.001878
     -0.38264      4.71398      4.82761        -0.001320      0.001942     -0.000486
      1.17304      4.71022      1.71435        -0.000247     -0.000389     -0.000961
     -0.00723      0.34266      5.75526        -0.002173      0.000766     -0.000628
      2.64842     -2.68220     10.50542         0.000847      0.000506      0.001161
 -----------------------------------------------------------------------------------
    total drift:                                0.012094     -0.003113     -0.003852
```

Strain 5 reversed is ε₅ = −1.5%.

```
point 1
DAV:  13    -0.387759888972E+03   -0.15689E-05   -0.66681E-06  4184   0.353E-02
   1 F= -.38775989E+03 E0= -.38775989E+03  d E =-.391197E-12
  in kB      -3.34293    -4.06711    -4.62739    -0.66188     0.10133    16.77140
  largest force 605.3 meV/Å
point 2
DAV:  13    -0.387791809926E+03    0.14023E-05   -0.10895E-05  4856   0.519E-02
   1 F= -.38779181E+03 E0= -.38779181E+03  d E =-.377903E-25
  in kB      -2.85044    -2.82720    -3.70063    -0.44416    -0.39265     3.29379
  largest force 42.1 meV/Å
point 3
DAV:  12    -0.387792002593E+03   -0.14811E-05   -0.10237E-05  4912   0.349E-02
   1 F= -.38779200E+03 E0= -.38779200E+03  d E =-.517002E-13
  in kB      -3.10936    -2.82868    -3.95061    -0.50137    -0.16629     4.08837
  largest force 35.4 meV/Å
point 4
DAV:  11    -0.387792441916E+03    0.10308E-06   -0.76624E-06  4360   0.377E-02
   1 F= -.38779244E+03 E0= -.38779244E+03  d E =-.263156E-15
  in kB      -3.24651    -2.85009    -4.01122    -0.63123    -0.23983     4.26199
  largest force 18.5 meV/Å
point 5
DAV:  14    -0.387792464722E+03    0.32560E-08   -0.83974E-07  3072   0.152E-02
   1 F= -.38779246E+03 E0= -.38779246E+03  d E =-.589809E-11
  in kB      -3.14724    -2.89881    -4.08720    -0.43462    -0.25409     4.09572
  largest force 5.8 meV/Å
point 6
DAV:  14    -0.387792512379E+03   -0.47017E-07   -0.76101E-07  2880   0.123E-02
   1 F= -.38779251E+03 E0= -.38779251E+03  d E =-.305331E-49
  in kB      -3.15447    -2.93219    -4.06240    -0.48335    -0.27098     4.07783
  largest force 8.2 meV/Å
point 7
DAV:  14    -0.387792514017E+03   -0.37940E-07   -0.70073E-07  2880   0.126E-02
   1 F= -.38779251E+03 E0= -.38779251E+03  d E =-.655280E-45
  in kB      -3.17136    -2.85345    -4.04536    -0.54377    -0.21298     4.08341
  largest force 11.7 meV/Å
point 8
DAV:  14    -0.387792490862E+03   -0.96185E-07   -0.78151E-07  2896   0.133E-02
   1 F= -.38779249E+03 E0= -.38779249E+03  d E =-.170024E-41
  in kB      -3.14776    -2.94005    -4.07801    -0.45234    -0.30633     4.09134
  largest force 9.7 meV/Å
point 9
DAV:  14    -0.387792521672E+03    0.15971E-08   -0.86032E-07  3144   0.148E-02
   1 F= -.38779252E+03 E0= -.38779252E+03  d E =-.118431E-38
  in kB      -3.13828    -2.89157    -4.02842    -0.49800    -0.27929     4.08995
  largest force 8.2 meV/Å
point 10
DAV:  14    -0.387792504399E+03   -0.60885E-07   -0.90765E-07  3016   0.148E-02
   1 F= -.38779250E+03 E0= -.38779250E+03  d E =-.188305E-37
  in kB      -3.24945    -2.93006    -4.09175    -0.57872    -0.25239     4.08868
  largest force 12.4 meV/Å
point 11
DAV:  14    -0.387792514110E+03   -0.25226E-07   -0.97953E-07  3144   0.163E-02
   1 F= -.38779251E+03 E0= -.38779251E+03  d E =-.975899E-36
  in kB      -3.11143    -2.88666    -4.05226    -0.53849    -0.28191     4.09637
  largest force 8.6 meV/Å
point 12
DAV:  14    -0.387792510813E+03   -0.29580E-07   -0.10667E-06  2952   0.153E-02
   1 F= -.38779251E+03 E0= -.38779251E+03  d E =-.146208E-35
  in kB      -3.18741    -2.93042    -4.02384    -0.44700    -0.32916     4.08017
  largest force 9.7 meV/Å
point 13
DAV:  14    -0.387792531886E+03   -0.74859E-07   -0.97177E-07  2880   0.151E-02
   1 F= -.38779253E+03 E0= -.38779253E+03  d E =-.141381E-34
  in kB      -3.18604    -2.87945    -4.06512    -0.62450    -0.27384     4.08382
  largest force 13.3 meV/Å
point 14
DAV:  14    -0.387792508852E+03   -0.59590E-08   -0.70908E-07  2880   0.133E-02
   1 F= -.38779251E+03 E0= -.38779251E+03  d E =-.111727E-33
  in kB      -3.15375    -2.91125    -4.05150    -0.46806    -0.30242     4.08544
  largest force 10.1 meV/Å
point 15
DAV:  14    -0.387792478952E+03   -0.52438E-07   -0.69351E-07  2984   0.116E-02
   1 F= -.38779248E+03 E0= -.38779248E+03  d E =-.621516E-33
  in kB      -3.15928    -2.89656    -4.01092    -0.52425    -0.32179     4.07789
  largest force 7.1 meV/Å
point 16
DAV:  14    -0.387792533336E+03   -0.58473E-07   -0.74368E-07  2880   0.117E-02
   1 F= -.38779253E+03 E0= -.38779253E+03  d E =-.214285E-32
  in kB      -3.20004    -2.86808    -4.08192    -0.56550    -0.25660     4.08640
  largest force 10.1 meV/Å
point 17
DAV:  14    -0.387792534712E+03   -0.40502E-07   -0.55383E-07  2880   0.114E-02
   1 F= -.38779253E+03 E0= -.38779253E+03  d E =-.259130E-31
  in kB      -3.18286    -2.89279    -4.03098    -0.53057    -0.33748     4.08656
  largest force 9.0 meV/Å
point 18
DAV:  14    -0.387792504546E+03   -0.53835E-07   -0.59703E-07  2880   0.116E-02
   1 F= -.38779250E+03 E0= -.38779250E+03  d E =-.146711E-30
  in kB      -3.16424    -2.87044    -4.04355    -0.52565    -0.28610     4.08276
  largest force 5.6 meV/Å
point 19
DAV:  14    -0.387792504888E+03   -0.10572E-07   -0.10778E-07  2544   0.518E-03
   1 F= -.38779250E+03 E0= -.38779250E+03  d E =-.110609E-29
  in kB      -3.17173    -2.87832    -4.05597    -0.52638    -0.28551     4.08280
  largest force 5.6 meV/Å
```

The last point's cell, positions and forces are:

```
  volume of cell :      548.47
      direct lattice vectors                 reciprocal lattice vectors
     4.928337400  0.001025200 -0.036780300     0.203110001  0.016929441  0.027513883
    -0.787117700  9.438782800  0.002840900     0.000186179  0.105952992  0.027900114
    -1.339835200 -3.105274600 11.801478100     0.000632965  0.000027257  0.084814182

 POSITION                                       TOTAL-FORCE (eV/Angst)
 -----------------------------------------------------------------------------------
      1.42722     -0.69391     11.14986        -0.000984     -0.001410      0.000734
     -0.56524      4.59831      6.90053         0.000356      0.000176      0.000666
      2.30115      8.04942      4.31199         0.000338     -0.001023      0.001354
      0.65279      6.37142      4.90696         0.000357     -0.000389     -0.001066
      3.22796      5.43655      8.82883         0.000183     -0.001087     -0.000279
     -0.72617     -1.26268     10.22975        -0.002182      0.001996     -0.000619
      2.92122      4.94112      0.72782         0.000744      0.001062     -0.001363
      1.79438      1.33829      4.26399         0.001398      0.000434     -0.000291
      1.67238     -0.53764      6.52157        -0.002229     -0.000301      0.000775
      1.95864     -1.84362      8.49904        -0.000856      0.000600      0.000854
      3.45318      2.97403      4.80462        -0.000958      0.001164     -0.000340
      3.06652      7.37957      0.51168        -0.000059      0.001606     -0.000990
     -0.13078      3.63828      9.05931         0.000810      0.000651      0.000911
      2.93826      5.79418      4.92718        -0.000876     -0.001250      0.000639
      0.08559      1.00839     10.05027         0.001771      0.000097      0.000695
      2.64306      3.27488      7.87926         0.000938     -0.000749     -0.000253
      0.70534      3.21034      0.37072        -0.000973      0.000895     -0.000732
      1.88847      6.27180      2.80598         0.001307      0.000136     -0.000813
      2.12579      3.21991      2.80275        -0.000329     -0.000065     -0.001520
      3.87682     -0.86692      7.39141        -0.001251     -0.001526     -0.000386
      0.13068      6.03190      0.53949         0.000657      0.001215      0.000419
      1.16935      3.55078      5.02901        -0.000735     -0.001147     -0.001005
      2.22688      2.81678     10.44233         0.001142      0.000176     -0.000374
      2.35915      0.54453      8.59458         0.001399     -0.000221      0.000203
      0.36112      1.75649      7.27719        -0.001861     -0.000994      0.001209
     -0.29621      4.61653      3.09302         0.000035      0.000186     -0.001063
      4.33250      0.68130      1.99783        -0.001124      0.001672      0.005238
      1.28851     -0.10759      0.68765         0.002248      0.002725      0.001303
      1.95061      6.67537      4.23825        -0.000820      0.000578      0.000171
      0.07937     -0.21881     10.87172        -0.000346      0.000348     -0.000119
     -1.19305      4.25924      8.19559        -0.000790      0.001236     -0.000014
      2.46652     -0.68123      7.74799         0.000630     -0.000238      0.000092
      3.60712      6.12493      0.08183         0.000033     -0.001165     -0.000170
      2.11536      2.73591      4.21273        -0.000335     -0.000796      0.000372
      0.52641     -0.21126      1.90755         0.000304     -0.003022     -0.001231
      1.17434      2.14512      8.70142         0.002370      0.000156     -0.000283
     -0.41191      4.69063      4.83814        -0.000179     -0.000249     -0.001301
      1.13562      4.69595      1.70656        -0.000439     -0.000957     -0.000593
     -0.15615      0.37719      5.73569         0.000609     -0.000273     -0.000995
      2.50994     -2.67936     10.42924        -0.000305     -0.000248      0.000166
 -----------------------------------------------------------------------------------
    total drift:                                0.011978     -0.001186     -0.005345
```

Strain 6 is ε₆ = 1.5%.

```
point 1
DAV:  14    -0.387754563809E+03   -0.23608E-06   -0.30259E-06  3768   0.252E-02
   1 F= -.38775456E+03 E0= -.38775456E+03  d E =-.119900E-11
  in kB      -0.05500    -3.81218    -3.43567   -18.88142     0.85103     0.61175
  largest force 660.5 meV/Å
point 2
DAV:  15    -0.387787910666E+03    0.23706E-06   -0.44791E-06  4008   0.265E-02
   1 F= -.38778791E+03 E0= -.38778791E+03  d E =-.733882E-25
  in kB      -4.77706    -2.21601    -3.81330    -0.27292     0.37705     0.58286
  largest force 142.5 meV/Å
point 3
DAV:  16    -0.387772421890E+03   -0.12373E-05   -0.18360E-05  5640   0.316E-02
   1 F= -.38777242E+03 E0= -.38777242E+03  d E =-.550963E-13
  in kB      -5.50224    -5.32071    -3.82652     1.73052     0.07138     0.82720
  largest force 660.1 meV/Å
point 4
DAV:  15    -0.387794152387E+03   -0.64280E-06   -0.12477E-05  4848   0.339E-02
   1 F= -.38779415E+03 E0= -.38779415E+03  d E =-.782707E-58
  in kB      -4.27662    -2.81701    -2.92420    -1.90845     0.29689     0.32465
  largest force 74.5 meV/Å
point 5
DAV:  14    -0.387796498297E+03    0.43519E-06   -0.24551E-06  3504   0.270E-02
   1 F= -.38779650E+03 E0= -.38779650E+03  d E =-.109792E-14
  in kB      -3.62029    -3.25714    -3.12000    -2.66301     0.53028     0.58428
  largest force 65.4 meV/Å
point 6
DAV:  14    -0.387796332601E+03   -0.47672E-07   -0.10906E-06  3312   0.180E-02
   1 F= -.38779633E+03 E0= -.38779633E+03  d E =-.222789E-12
  in kB      -3.92129    -3.94409    -3.74293    -2.52805     0.65833     0.60820
  largest force 19.3 meV/Å
point 7
DAV:  14    -0.387796765638E+03    0.10732E-06   -0.14292E-06  3392   0.183E-02
   1 F= -.38779677E+03 E0= -.38779677E+03  d E =-.480130E-11
  in kB      -3.94875    -3.63515    -3.41023    -2.53442     0.47302     0.59277
  largest force 6.7 meV/Å
point 8
DAV:  14    -0.387796775119E+03   -0.49698E-07   -0.10666E-06  2928   0.160E-02
   1 F= -.38779678E+03 E0= -.38779678E+03  d E =-.493952E-51
  in kB      -4.05472    -3.60300    -3.44532    -2.40464     0.46863     0.54247
  largest force 9.7 meV/Å
point 9
DAV:  14    -0.387796796200E+03   -0.85653E-07   -0.93754E-07  2880   0.143E-02
   1 F= -.38779680E+03 E0= -.38779680E+03  d E =-.118274E-49
  in kB      -3.89721    -3.46702    -3.38825    -2.42222     0.51417     0.55511
  largest force 10.6 meV/Å
point 10
DAV:  14    -0.387796777792E+03   -0.43838E-07   -0.75276E-07  2880   0.136E-02
   1 F= -.38779678E+03 E0= -.38779678E+03  d E =-.385703E-48
  in kB      -4.01051    -3.74288    -3.38632    -2.50652     0.45215     0.54844
  largest force 12.8 meV/Å
point 11
DAV:  14    -0.387796780290E+03   -0.63788E-07   -0.86949E-07  2912   0.147E-02
   1 F= -.38779678E+03 E0= -.38779678E+03  d E =-.374330E-47
  in kB      -3.98581    -3.53330    -3.31652    -2.41607     0.50557     0.52315
  largest force 7.7 meV/Å
point 12
DAV:  14    -0.387796791261E+03   -0.12492E-06   -0.10368E-06  3000   0.151E-02
   1 F= -.38779679E+03 E0= -.38779679E+03  d E =-.161621E-46
  in kB      -3.96521    -3.58678    -3.51298    -2.38244     0.49028     0.57361
  largest force 10.7 meV/Å
point 13
DAV:  14    -0.387796783377E+03    0.17837E-07   -0.10343E-06  3072   0.158E-02
   1 F= -.38779678E+03 E0= -.38779678E+03  d E =-.320196E-46
  in kB      -3.96199    -3.58315    -3.30300    -2.46486     0.45419     0.52272
  largest force 10.8 meV/Å
point 14
DAV:  14    -0.387796806872E+03   -0.47694E-07   -0.78183E-07  2880   0.137E-02
   1 F= -.38779681E+03 E0= -.38779681E+03  d E =-.680340E-46
  in kB      -3.98395    -3.62924    -3.35835    -2.43324     0.48879     0.54077
  largest force 6.2 meV/Å
point 15
DAV:  14    -0.387796806701E+03   -0.77765E-07   -0.58008E-07  2880   0.119E-02
   1 F= -.38779681E+03 E0= -.38779681E+03  d E =-.250325E-45
  in kB      -3.95736    -3.53810    -3.40715    -2.40380     0.49574     0.53925
  largest force 10.1 meV/Å
point 16
DAV:  14    -0.387796807319E+03   -0.17357E-07   -0.69297E-07  2880   0.135E-02
   1 F= -.38779681E+03 E0= -.38779681E+03  d E =-.206342E-45
  in kB      -3.98868    -3.67029    -3.38162    -2.43470     0.45040     0.53910
  largest force 8.6 meV/Å
point 17
DAV:  14    -0.387796794901E+03   -0.63144E-07   -0.69329E-07  2896   0.130E-02
   1 F= -.38779679E+03 E0= -.38779679E+03  d E =-.405085E-45
  in kB      -4.01033    -3.61482    -3.35569    -2.41924     0.50496     0.52891
  largest force 7.8 meV/Å
point 18
DAV:  14    -0.387796818437E+03   -0.78220E-07   -0.63420E-07  2880   0.141E-02
   1 F= -.38779682E+03 E0= -.38779682E+03  d E =-.743228E-45
  in kB      -3.93314    -3.59340    -3.38068    -2.45857     0.46075     0.54106
  largest force 7.7 meV/Å
point 19
DAV:  14    -0.387796807254E+03   -0.37333E-07   -0.42137E-07  2880   0.968E-03
   1 F= -.38779681E+03 E0= -.38779681E+03  d E =-.772042E-45
  in kB      -3.99849    -3.64225    -3.37551    -2.43105     0.49176     0.53749
  largest force 7.8 meV/Å
point 20
DAV:  14    -0.387796807511E+03   -0.12980E-07   -0.99708E-08  2376   0.496E-03
   1 F= -.38779681E+03 E0= -.38779681E+03  d E =-.108193E-44
  in kB      -3.99353    -3.63893    -3.37418    -2.43083     0.49241     0.53671
  largest force 5.2 meV/Å
```

The last point's cell, positions and forces are:

```
  volume of cell :      548.47
      direct lattice vectors                 reciprocal lattice vectors
     4.928346500  0.037987700  0.000182200     0.202788081  0.015408530  0.025990559
    -0.716349800  9.432879200 -0.003062700    -0.000817764  0.105959126  0.027898719
    -1.274684100 -3.114660100 11.792092600    -0.000003346  0.000027282  0.084809435

 POSITION                                       TOTAL-FORCE (eV/Angst)
 -----------------------------------------------------------------------------------
      1.53288     -0.67313     11.16853        -0.001163     -0.001087     -0.000267
     -0.50509      4.59944      6.88539        -0.000739     -0.000863      0.000147
      2.33069      8.08263      4.29127        -0.000707     -0.002901      0.000640
      0.67880      6.40451      4.89387        -0.000835      0.000324     -0.000697
      3.28564      5.45150      8.85264        -0.001958      0.000206      0.000800
     -0.60919     -1.27691     10.23806        -0.000428      0.002507      0.000948
      2.96767      4.95819      0.73886         0.000959      0.001289     -0.000043
      1.85062      1.36981      4.29365         0.000686     -0.000677      0.000809
      1.77832     -0.54612      6.55796        -0.002511      0.000143      0.000265
      2.05265     -1.82232      8.55418         0.000603     -0.000555     -0.000291
      3.50522      3.01560      4.81824        -0.000078     -0.001007     -0.000575
      3.10946      7.40010      0.53768        -0.000149      0.002365      0.000648
     -0.06409      3.62746      9.03986         0.002172     -0.000011     -0.000074
      2.96920      5.84004      4.95134        -0.001614     -0.002572      0.000339
      0.17641      1.00385     10.05081        -0.000651      0.000217      0.000025
      2.71554      3.29207      7.88808         0.001951      0.001135      0.000847
      0.73465      3.21588      0.38302        -0.000649      0.000448      0.000432
      1.93689      6.27764      2.81094         0.000650      0.000825      0.000215
      2.17676      3.23531      2.80971         0.000214     -0.000839     -0.002110
      3.97904     -0.86909      7.43845        -0.001233     -0.000063     -0.000864
      0.17369      6.01701      0.50393         0.000470      0.000746      0.001518
      1.21827      3.59012      5.02788         0.000240      0.000981      0.000445
      2.31286      2.83868     10.44531         0.000266     -0.000336      0.000580
      2.46414      0.56569      8.61430        -0.000508     -0.001426      0.000719
      0.45571      1.73609      7.27457         0.000474      0.000673     -0.000018
     -0.25831      4.63486      3.08121        -0.000190     -0.000195     -0.000247
      4.34995      0.72689      2.07323         0.002676     -0.004278     -0.001388
      1.29172     -0.11501      0.71502         0.001670      0.001272     -0.001732
      1.98375      6.70717      4.23642        -0.000445      0.002835     -0.000211
      0.18055     -0.22040     10.87870        -0.001739     -0.000586     -0.001203
     -1.12793      4.24325      8.17672        -0.000478     -0.000594     -0.001418
      2.56841     -0.67513      7.78847         0.000352     -0.000251      0.000503
      3.64627      6.14826      0.09519        -0.000066     -0.001162      0.000603
      2.16945      2.76776      4.22547         0.000746      0.000196      0.001177
      0.53183     -0.21580      1.93670        -0.000502      0.003179      0.002617
      1.25468      2.14548      8.70371         0.001763      0.000514     -0.001118
     -0.37538      4.70861      4.82533        -0.000329     -0.001921     -0.000354
      1.18054      4.70776      1.70629         0.000166      0.000187     -0.000399
     -0.04749      0.33728      5.74619         0.000885      0.000869     -0.000405
      2.62182     -2.66113     10.48193         0.000028      0.000413     -0.000861
 -----------------------------------------------------------------------------------
    total drift:                                0.012279     -0.006541     -0.008759
```

Strain 6 reversed is ε₆ = −1.5%.

```
point 1
DAV:  14    -0.387755145159E+03    0.49334E-06   -0.30791E-06  3880   0.240E-02
   1 F= -.38775515E+03 E0= -.38775515E+03  d E =-.923490E-12
  in kB      -6.33523    -2.51760    -3.16503    18.68634    -0.62348    -0.56126
  largest force 632.8 meV/Å
point 2
DAV:  15    -0.387796364167E+03   -0.31101E-06   -0.90857E-06  4816   0.324E-02
   1 F= -.38779636E+03 E0= -.38779636E+03  d E =-.373580E-18
  in kB      -2.73860    -3.16340    -3.72680     1.71006     0.29206    -0.34761
  largest force 98.8 meV/Å
point 3
DAV:  13    -0.387793308411E+03   -0.10915E-05   -0.87060E-06  4696   0.473E-02
   1 F= -.38779331E+03 E0= -.38779331E+03  d E =-.923513E-57
  in kB      -3.22137    -3.48387    -3.32730     1.83331     0.19133    -0.52525
  largest force 93.8 meV/Å
point 4
DAV:  13    -0.387797299111E+03    0.77338E-06   -0.54422E-06  4304   0.342E-02
   1 F= -.38779730E+03 E0= -.38779730E+03  d E =-.442876E-49
  in kB      -2.97203    -3.02057    -3.17917     2.22228     0.17817    -0.54020
  largest force 50.7 meV/Å
point 5
DAV:  14    -0.387797242177E+03    0.10124E-07   -0.10167E-06  3240   0.171E-02
   1 F= -.38779724E+03 E0= -.38779724E+03  d E =-.100629E-43
  in kB      -3.28232    -3.18528    -3.43373     2.24868     0.10628    -0.46685
  largest force 15.5 meV/Å
point 6
DAV:  14    -0.387797474886E+03   -0.26790E-07   -0.10103E-06  3016   0.162E-02
   1 F= -.38779747E+03 E0= -.38779747E+03  d E =-.356764E-39
  in kB      -3.21417    -3.18931    -3.46032     2.18720     0.09799    -0.53950
  largest force 14.9 meV/Å
point 7
DAV:  14    -0.387797478935E+03   -0.34390E-07   -0.73463E-07  2944   0.125E-02
   1 F= -.38779748E+03 E0= -.38779748E+03  d E =-.698593E-36
  in kB      -3.14892    -3.07415    -3.48748     2.09145     0.04505    -0.47038
  largest force 14.0 meV/Å
point 8
DAV:  14    -0.387797518023E+03   -0.64312E-07   -0.83250E-07  2904   0.134E-02
   1 F= -.38779752E+03 E0= -.38779752E+03  d E =-.482403E-33
  in kB      -3.16640    -3.11010    -3.40233     2.08674     0.02368    -0.52970
  largest force 7.3 meV/Å
point 9
DAV:  14    -0.387797502701E+03   -0.80658E-07   -0.90376E-07  2968   0.141E-02
   1 F= -.38779750E+03 E0= -.38779750E+03  d E =-.870153E-31
  in kB      -3.21742    -3.19677    -3.48025     2.19164     0.06739    -0.49086
  largest force 7.6 meV/Å
point 10
DAV:  14    -0.387797492752E+03   -0.65302E-08   -0.84749E-07  2976   0.141E-02
   1 F= -.38779749E+03 E0= -.38779749E+03  d E =-.221465E-29
  in kB      -3.16954    -3.14118    -3.45484     2.14784     0.00020    -0.51020
  largest force 8.5 meV/Å
point 11
DAV:  14    -0.387797529484E+03   -0.91895E-07   -0.65214E-07  2880   0.131E-02
   1 F= -.38779753E+03 E0= -.38779753E+03  d E =-.106175E-27
  in kB      -3.19933    -3.12975    -3.46679     2.09016     0.01573    -0.52758
  largest force 6.6 meV/Å
point 12
DAV:  14    -0.387797517228E+03   -0.43543E-07   -0.72889E-07  2880   0.129E-02
   1 F= -.38779752E+03 E0= -.38779752E+03  d E =-.852997E-27
  in kB      -3.20091    -3.18571    -3.43639     2.19848     0.04639    -0.46820
  largest force 10.1 meV/Å
point 13
DAV:  14    -0.387797520052E+03   -0.63905E-07   -0.76885E-07  2880   0.127E-02
   1 F= -.38779752E+03 E0= -.38779752E+03  d E =-.119207E-25
  in kB      -3.19206    -3.14777    -3.45481     2.14608    -0.02655    -0.54401
  largest force 10.1 meV/Å
point 14
DAV:  14    -0.387797522198E+03   -0.43929E-07   -0.82640E-07  2880   0.133E-02
   1 F= -.38779752E+03 E0= -.38779752E+03  d E =-.789025E-25
  in kB      -3.16047    -3.10995    -3.45060     2.12679     0.03744    -0.49731
  largest force 8.7 meV/Å
point 15
DAV:  14    -0.387797507149E+03   -0.25084E-07   -0.78012E-07  2880   0.145E-02
   1 F= -.38779751E+03 E0= -.38779751E+03  d E =-.244360E-24
  in kB      -3.30204    -3.20684    -3.42879     2.15844     0.00041    -0.49857
  largest force 9.1 meV/Å
point 16
DAV:  14    -0.387797521816E+03   -0.88043E-07   -0.95504E-07  2880   0.147E-02
   1 F= -.38779752E+03 E0= -.38779752E+03  d E =-.196295E-23
  in kB      -3.11667    -3.14218    -3.43957     2.15543    -0.01533    -0.54127
  largest force 10.7 meV/Å
point 17
DAV:  14    -0.387797520167E+03   -0.49997E-07   -0.92316E-07  2880   0.137E-02
   1 F= -.38779752E+03 E0= -.38779752E+03  d E =-.490657E-23
  in kB      -3.21605    -3.08763    -3.45543     2.14059     0.02222    -0.48973
  largest force 10.6 meV/Å
point 18
DAV:  14    -0.387797483444E+03   -0.66331E-07   -0.90029E-07  2888   0.153E-02
   1 F= -.38779748E+03 E0= -.38779748E+03  d E =-.115293E-22
  in kB      -3.25947    -3.22981    -3.38743     2.12874    -0.01485    -0.50964
  largest force 9.9 meV/Å
point 19
DAV:  14    -0.387797529393E+03   -0.82538E-07   -0.72931E-07  2880   0.130E-02
   1 F= -.38779753E+03 E0= -.38779753E+03  d E =-.436401E-22
  in kB      -3.18626    -3.11454    -3.45666     2.08791     0.01863    -0.52781
  largest force 8.4 meV/Å
point 20
DAV:  14    -0.387797529901E+03   -0.25502E-07   -0.15276E-07  2472   0.619E-03
   1 F= -.38779753E+03 E0= -.38779753E+03  d E =-.904272E-22
  in kB      -3.19791    -3.12730    -3.46882     2.08984     0.01868    -0.52663
  largest force 5.5 meV/Å
```

The last point's cell, positions and forces are:

```
  volume of cell :      548.47
      direct lattice vectors                 reciprocal lattice vectors
     4.928331100 -0.035937300  0.000182200     0.203042038  0.018452257  0.025990558
    -0.857931600  9.444686400 -0.003062700     0.000771618  0.105958779  0.027898717
    -1.228104900 -3.095889100 11.792092600    -0.000002937  0.000027235  0.084809435

 POSITION                                       TOTAL-FORCE (eV/Angst)
 -----------------------------------------------------------------------------------
      1.47345     -0.70927     11.14719         0.000385     -0.000656     -0.000109
     -0.51957      4.62212      6.89941         0.000204     -0.000355     -0.000682
      2.32883      8.02838      4.33792         0.000707     -0.000969      0.000752
      0.65743      6.36871      4.91545        -0.001540      0.000275     -0.000472
      3.27721      5.40378      8.87831        -0.000008     -0.000548     -0.000619
     -0.69431     -1.24765     10.24004         0.001551      0.000476     -0.000078
      2.91861      4.91139      0.75011        -0.000403      0.000486     -0.001078
      1.79966      1.32013      4.24795         0.000210     -0.000147     -0.001287
      1.70161     -0.55722      6.53597         0.001429      0.000284      0.000770
      1.97879     -1.86642      8.51795         0.001445      0.000022     -0.000218
      3.43369      2.96057      4.83219        -0.000793     -0.000528      0.000277
      3.07439      7.34889      0.52755        -0.001190      0.001304      0.000772
     -0.06910      3.65054      9.05205         0.000466     -0.000006      0.000034
      2.93515      5.76608      4.95761        -0.000748     -0.001905      0.000493
      0.14115      1.01558     10.07162         0.000155     -0.000479     -0.000028
      2.70297      3.24871      7.90369         0.001228     -0.000666     -0.000009
      0.66272      3.20294      0.40043         0.000163     -0.000246     -0.001157
      1.90795      6.25827      2.82499        -0.000657     -0.000080      0.000041
      2.12860      3.21951      2.81091        -0.000119      0.000908     -0.000568
      3.90255     -0.90753      7.41495         0.001561      0.000448      0.000759
      0.13259      6.02561      0.51906        -0.000615      0.000464     -0.000021
      1.14549      3.52275      5.02544        -0.000791     -0.000919     -0.000254
      2.32547      2.78771     10.45199        -0.000039      0.001930     -0.000523
      2.39565      0.52142      8.60847         0.000110     -0.000314      0.000933
      0.41191      1.75119      7.29470         0.000982      0.000531      0.000195
     -0.30055      4.63223      3.09365        -0.000425     -0.000392     -0.000451
      4.32295      0.63559      1.97860        -0.003909      0.003420      0.001864
      1.33598     -0.10880      0.71075         0.001352      0.000766     -0.000851
      1.96306      6.65815      4.25867        -0.000108     -0.000775      0.000225
      0.12704     -0.21845     10.88304        -0.001085      0.000228     -0.000420
     -1.13872      4.27387      8.19733         0.000063     -0.000049      0.000238
      2.49212     -0.70669      7.76489        -0.000390     -0.000272      0.000168
      3.60947      6.09060      0.09873         0.000049     -0.000296      0.000161
      2.10705      2.72205      4.21452        -0.000630     -0.000866     -0.000516
      0.52777     -0.21213      1.90001         0.000493     -0.000639      0.001973
      1.22657      2.13918      8.71635         0.001267      0.000130      0.000468
     -0.41711      4.69540      4.84076        -0.000514     -0.001412     -0.000787
      1.12898      4.69843      1.71529        -0.000319      0.000007      0.000263
     -0.12117      0.38730      5.74515        -0.000323      0.000430     -0.000795
      2.52868     -2.69456     10.45538         0.000785      0.000412      0.000540
 -----------------------------------------------------------------------------------
    total drift:                                0.009433     -0.003531      0.006310
```

### From the stresses to their changes

With a finite basis, VASP's normal stresses carry an offset, which its energies don't, and which falls as one over the volume. It can be read from any strain that changes the volume, provided that both its cells settled and stayed in the same state. Between the two signs, Simpson's rule gives the work per volume as (σ₊ + 4σ₀ + σ₋)·ε/3, and the excess of that over the rise in energy per volume, divided by the change in relative volume, is the offset.

| strain | work (MPa) | rise in energy (MPa) | change in relative volume | offset (GPa) |
| --- | --- | --- | --- | --- |
| 1 | 7.14 | -0.22 | 0.020 | 0.368 |
| 2 | 6.90 | -0.40 | 0.020 | 0.365 |
| 3 | 6.70 | -0.49 | 0.020 | 0.360 |

Their median, 0.365 GPa, times the unstrained volume over the cell's own, is taken off every normal stress from here on. The values span 0.008 GPa. That leaves the unstrained cell with a stress of -0.003 -0.008 -0.019 -0.011 -0.003 0.006 GPa.

Strain 1. Less the offset, the relaxed stress is 0.685 0.140 0.187 -0.015 0.027 0.025 GPa, and the opposite strain's -0.720 -0.155 -0.225 -0.006 -0.028 -0.036. Half their difference is 0.702 0.147 0.206 -0.005 0.027 0.030 GPa. From the first points, with the atoms clamped, it is 2.982 0.952 0.791 -0.038 -0.002 -0.210 GPa. The atoms relaxed away from where the strain put them. Taking half the difference between the two signs, the root mean square and the largest shift of each element are, in mÅ: O 20.8 and 37.4; S 12.5 and 21.9; Ti 8.5 and 9.4; Sn 19.5 and 32.2.

Strain 2. Less the offset, the relaxed stress is 0.131 0.350 0.199 -0.042 0.039 0.026 GPa, and the opposite strain's -0.163 -0.438 -0.267 0.016 -0.043 -0.007. Half their difference is 0.147 0.394 0.233 -0.029 0.041 0.017 GPa. From the first points, with the atoms clamped, it is 0.951 3.045 0.774 0.123 -0.044 0.043 GPa. The atoms relaxed away from where the strain put them. Taking half the difference between the two signs, the root mean square and the largest shift of each element are, in mÅ: O 23.3 and 47.0; S 20.0 and 25.3; Ti 9.1 and 11.8; Sn 28.8 and 46.6.

Strain 3. Less the offset, the relaxed stress is 0.189 0.217 0.747 -0.026 -0.044 0.002 GPa, and the opposite strain's -0.223 -0.256 -0.853 -0.004 0.039 0.003. Half their difference is 0.206 0.237 0.800 -0.011 -0.042 -0.001 GPa. From the first points, with the atoms clamped, it is 0.787 0.771 3.387 0.005 -0.102 0.009 GPa. The atoms relaxed away from where the strain put them. Taking half the difference between the two signs, the root mean square and the largest shift of each element are, in mÅ: O 25.2 and 44.7; S 19.5 and 26.6; Ti 22.0 and 27.4; Sn 26.9 and 41.6.

Strain 4. Less the offset, the relaxed stress is -0.018 -0.059 -0.039 0.203 -0.046 -0.018 GPa, and the opposite strain's 0.006 0.017 -0.014 -0.250 0.033 0.036. Half their difference is -0.012 -0.038 -0.013 0.226 -0.040 -0.027 GPa. From the first points, with the atoms clamped, it is -0.059 0.182 0.005 1.682 0.001 -0.074 GPa. The atoms relaxed away from where the strain put them. Taking half the difference between the two signs, the root mean square and the largest shift of each element are, in mÅ: O 39.6 and 108.9; S 33.0 and 45.6; Ti 18.8 and 19.8; Sn 29.9 and 47.6.

Strain 5. Less the offset, the relaxed stress is 0.027 0.053 -0.085 -0.048 0.392 -0.051 GPa, and the opposite strain's -0.048 -0.077 0.041 0.029 -0.408 0.053. Half their difference is 0.037 0.065 -0.063 -0.038 0.400 -0.052 GPa. From the first points, with the atoms clamped, it is -0.004 -0.067 -0.154 0.001 1.676 -0.059 GPa. The atoms relaxed away from where the strain put them. Taking half the difference between the two signs, the root mean square and the largest shift of each element are, in mÅ: O 19.8 and 36.5; S 14.4 and 23.0; Ti 17.6 and 24.7; Sn 25.4 and 37.3.

Strain 6. Less the offset, the relaxed stress is 0.034 -0.001 -0.028 -0.049 -0.054 0.243 GPa, and the opposite strain's -0.045 -0.052 -0.018 -0.002 0.053 -0.209. Half their difference is 0.040 0.026 -0.005 -0.024 -0.053 0.226 GPa. From the first points, with the atoms clamped, it is -0.314 0.065 0.014 -0.074 -0.059 1.878 GPa. The atoms relaxed away from where the strain put them. Taking half the difference between the two signs, the root mean square and the largest shift of each element are, in mÅ: O 34.3 and 64.6; S 31.2 and 45.0; Ti 14.8 and 18.9; Sn 46.6 and 68.0.

### Checks

The energies give a second estimate of each strain's stiffness, ε·Cε/|ε|², which owes nothing to the stresses. It can be much noisier, since the number of plane waves changes in steps with the cell, and so is only a check against gross errors. The sag is the work done on a cell, by the trapezoid rule, less its rise in energy, as a mean over the two signs. It is near zero if the response is linear, and large if the atoms or electrons fell into another state.

| strain | stiffness from the stresses (GPa) | from the energies (GPa) | mean sag (meV/atom) | largest shift of an atom (mÅ) | largest stress that the fit misses (GPa) |
| --- | --- | --- | --- | --- | --- |
| 1 | 70.2 | 72.5 | -0.010 | 39.1 | 0.003 |
| 2 | 39.4 | 40.4 | -0.004 | 53.8 | 0.003 |
| 3 | 80.0 | 77.8 | 0.010 | 46.7 | 0.002 |
| 4 | 15.1 | 14.8 | 0.003 | 113.0 | 0.002 |
| 5 | 26.7 | 27.1 | -0.004 | 39.6 | 0.001 |
| 6 | 15.1 | 15.4 | -0.004 | 70.9 | 0.002 |

To test the k-mesh, strain 1's relaxed cells were calculated again on a 5×3×2 mesh, without relaxing further. Less the offset, the stress came out, in GPa, as:

```
strain 1          0.6861 0.1408 0.1872 -0.0157 0.0267 0.0254
strain 1 reversed -0.7165 -0.1511 -0.2210 -0.0057 -0.0278 -0.0363
```

Divided by the strain's smallest component, 1%, the change in half their difference moves a constant by at most 0.16 GPa.

To test the strain's size, strain 6 was repeated at half of it.

For ε₆ = 0.75%, the points were:

```
point 1
DAV:  12    -0.387790850480E+03   -0.19108E-06   -0.19165E-05  5136   0.451E-02
   1 F= -.38779085E+03 E0= -.38779085E+03  d E =-.173818E-17
  in kB      -1.99744    -3.84302    -3.54939    -9.45833     0.47818     0.31380
  largest force 325.5 meV/Å
point 2
DAV:  14    -0.387796314499E+03    0.66728E-07   -0.15899E-05  5608   0.282E-02
   1 F= -.38779631E+03 E0= -.38779631E+03  d E =-.123575E-33
  in kB      -4.09957    -3.31559    -3.39952     0.38715     0.09042     0.41587
  largest force 120.3 meV/Å
point 3
DAV:  15    -0.387790765892E+03   -0.13112E-05   -0.11525E-05  5216   0.450E-02
   1 F= -.38779077E+03 E0= -.38779077E+03  d E =-.360356E-21
  in kB      -5.39824    -4.25623    -3.85742     2.68015     0.15491    -0.00714
  largest force 237.0 meV/Å
point 4
DAV:  14    -0.387800522183E+03   -0.51734E-06   -0.89776E-06  4768   0.380E-02
   1 F= -.38780052E+03 E0= -.38780052E+03  d E =-.261263E-12
  in kB      -3.50828    -3.26357    -3.10486    -0.97020     0.24252     0.25205
  largest force 53.2 meV/Å
point 5
DAV:  14    -0.387801258109E+03   -0.11235E-06   -0.13677E-06  3288   0.200E-02
   1 F= -.38780126E+03 E0= -.38780126E+03  d E =-.148479E-54
  in kB      -3.86188    -3.59187    -3.56575    -1.13986     0.43538     0.30616
  largest force 16.2 meV/Å
point 6
DAV:  14    -0.387800967757E+03    0.84401E-09   -0.75493E-07  3280   0.130E-02
   1 F= -.38780097E+03 E0= -.38780097E+03  d E =-.558146E-12
  in kB      -3.84276    -3.96877    -3.55588    -1.11056     0.26296     0.26966
  largest force 50.5 meV/Å
point 7
DAV:  14    -0.387801411513E+03   -0.79701E-07   -0.64580E-07  3160   0.119E-02
   1 F= -.38780141E+03 E0= -.38780141E+03  d E =-.158712E-46
  in kB      -3.74544    -3.68287    -3.50956    -1.23555     0.29927     0.26025
  largest force 9.7 meV/Å
point 8
DAV:  14    -0.387801385275E+03   -0.15873E-07   -0.76900E-07  3048   0.127E-02
   1 F= -.38780139E+03 E0= -.38780139E+03  d E =-.777369E-44
  in kB      -3.72147    -3.63662    -3.47722    -1.25630     0.26844     0.23897
  largest force 7.6 meV/Å
point 9
DAV:  14    -0.387801413657E+03   -0.54428E-07   -0.68997E-07  2960   0.122E-02
   1 F= -.38780141E+03 E0= -.38780141E+03  d E =-.273152E-42
  in kB      -3.79582    -3.64578    -3.53993    -1.20945     0.33565     0.28473
  largest force 6.7 meV/Å
point 10
DAV:  14    -0.387801400513E+03   -0.39978E-07   -0.77865E-07  2880   0.139E-02
   1 F= -.38780140E+03 E0= -.38780140E+03  d E =-.105061E-40
  in kB      -3.72793    -3.59433    -3.45699    -1.27446     0.25978     0.24460
  largest force 8.3 meV/Å
point 11
DAV:  14    -0.387801405094E+03   -0.57018E-07   -0.80828E-07  2880   0.130E-02
   1 F= -.38780141E+03 E0= -.38780141E+03  d E =-.585055E-40
  in kB      -3.80308    -3.70372    -3.52238    -1.22224     0.27082     0.24576
  largest force 7.7 meV/Å
point 12
DAV:  14    -0.387801382743E+03   -0.40545E-07   -0.10631E-06  2880   0.172E-02
   1 F= -.38780138E+03 E0= -.38780138E+03  d E =-.132646E-39
  in kB      -3.77636    -3.54822    -3.44192    -1.21560     0.33138     0.27510
  largest force 11.4 meV/Å
point 13
DAV:  14    -0.387801393673E+03   -0.85991E-07   -0.10889E-06  3000   0.186E-02
   1 F= -.38780139E+03 E0= -.38780139E+03  d E =-.743454E-39
  in kB      -3.79977    -3.65421    -3.54071    -1.33505     0.22242     0.27573
  largest force 7.1 meV/Å
point 14
DAV:  14    -0.387801405089E+03   -0.44947E-07   -0.77301E-07  2880   0.122E-02
   1 F= -.38780141E+03 E0= -.38780141E+03  d E =-.996434E-39
  in kB      -3.76372    -3.67098    -3.48384    -1.23153     0.30131     0.23954
  largest force 8.5 meV/Å
point 15
DAV:  14    -0.387801417713E+03   -0.66397E-07   -0.73594E-07  2880   0.133E-02
   1 F= -.38780142E+03 E0= -.38780142E+03  d E =-.256826E-38
  in kB      -3.86426    -3.65136    -3.49817    -1.24636     0.24661     0.23536
  largest force 8.1 meV/Å
point 16
DAV:  14    -0.387801411256E+03   -0.48942E-07   -0.62912E-07  2880   0.123E-02
   1 F= -.38780141E+03 E0= -.38780141E+03  d E =-.271404E-38
  in kB      -3.75526    -3.63278    -3.55902    -1.32174     0.27392     0.29829
  largest force 7.1 meV/Å
point 17
DAV:  14    -0.387801407842E+03    0.10870E-07   -0.58434E-07  2880   0.117E-02
   1 F= -.38780141E+03 E0= -.38780141E+03  d E =-.420790E-38
  in kB      -3.82561    -3.64309    -3.44890    -1.21048     0.28445     0.22737
  largest force 8.2 meV/Å
point 18
DAV:  14    -0.387801423382E+03   -0.87319E-07   -0.70393E-07  2880   0.127E-02
   1 F= -.38780142E+03 E0= -.38780142E+03  d E =-.933947E-38
  in kB      -3.76149    -3.63409    -3.50789    -1.25668     0.25726     0.23694
  largest force 8.1 meV/Å
point 19
DAV:  14    -0.387801413830E+03   -0.42055E-07   -0.53316E-07  2880   0.107E-02
   1 F= -.38780141E+03 E0= -.38780141E+03  d E =-.534607E-38
  in kB      -3.79570    -3.64646    -3.54158    -1.20594     0.33510     0.28529
  largest force 5.9 meV/Å
point 20
DAV:  14    -0.387801414196E+03   -0.13210E-07   -0.12141E-07  2512   0.510E-03
   1 F= -.38780141E+03 E0= -.38780141E+03  d E =-.694079E-38
  in kB      -3.80233    -3.65442    -3.54697    -1.20441     0.33656     0.28358
  largest force 3.6 meV/Å
```

For ε₆ = −0.75%, the points were:

```
point 1
DAV:  14    -0.387791178436E+03    0.55718E-06   -0.29431E-06  3704   0.256E-02
   1 F= -.38779118E+03 E0= -.38779118E+03  d E =-.139153E-13
  in kB      -5.10003    -3.16781    -3.37062     9.32433    -0.25916    -0.27013
  largest force 314.5 meV/Å
point 2
DAV:  14    -0.387801458400E+03    0.19622E-05   -0.31435E-06  3648   0.247E-02
   1 F= -.38780146E+03 E0= -.38780146E+03  d E =-.199343E-25
  in kB      -3.18872    -3.36767    -3.67112     0.64595     0.06073    -0.26451
  largest force 24.3 meV/Å
point 3
DAV:  11    -0.387801445952E+03    0.33903E-06   -0.10931E-05  4920   0.442E-02
   1 F= -.38780145E+03 E0= -.38780145E+03  d E =-.120203E-13
  in kB      -3.35784    -3.37866    -3.42797     0.84910    -0.00120    -0.23223
  largest force 18.5 meV/Å
point 4
DAV:  11    -0.387801632257E+03    0.21690E-07   -0.33464E-06  3840   0.293E-02
   1 F= -.38780163E+03 E0= -.38780163E+03  d E =-.826890E-60
  in kB      -3.42638    -3.30495    -3.47399     1.03077     0.07549    -0.19487
  largest force 10.1 meV/Å
point 5
DAV:  14    -0.387801661025E+03   -0.67976E-07   -0.57951E-07  2880   0.117E-02
   1 F= -.38780166E+03 E0= -.38780166E+03  d E =-.333571E-13
  in kB      -3.40852    -3.41308    -3.50660     1.01215     0.01226    -0.26820
  largest force 9.1 meV/Å
point 6
DAV:  14    -0.387801645668E+03   -0.80898E-07   -0.87148E-07  2888   0.141E-02
   1 F= -.38780165E+03 E0= -.38780165E+03  d E =-.405458E-50
  in kB      -3.41598    -3.41588    -3.53014     1.08749     0.06717    -0.23893
  largest force 10.3 meV/Å
point 7
DAV:  14    -0.387801647345E+03   -0.34936E-07   -0.96284E-07  3048   0.151E-02
   1 F= -.38780165E+03 E0= -.38780165E+03  d E =-.888717E-44
  in kB      -3.50084    -3.35275    -3.47723     1.05273     0.02739    -0.22921
  largest force 8.8 meV/Å
point 8
DAV:  14    -0.387801662262E+03   -0.15275E-06   -0.95416E-07  2880   0.145E-02
   1 F= -.38780166E+03 E0= -.38780166E+03  d E =-.180938E-38
  in kB      -3.36479    -3.39803    -3.54432     1.01973     0.01603    -0.24137
  largest force 14.0 meV/Å
point 9
DAV:  14    -0.387801656992E+03   -0.86438E-08   -0.96815E-07  2880   0.142E-02
   1 F= -.38780166E+03 E0= -.38780166E+03  d E =-.173667E-34
  in kB      -3.35110    -3.36471    -3.43727     1.08768     0.03663    -0.24097
  largest force 10.7 meV/Å
point 10
DAV:  14    -0.387801597822E+03    0.21915E-07   -0.10099E-06  3072   0.165E-02
   1 F= -.38780160E+03 E0= -.38780160E+03  d E =-.126833E-31
  in kB      -3.59702    -3.35388    -3.47822     1.10797     0.04339    -0.25748
  largest force 6.6 meV/Å
point 11
DAV:  14    -0.387801670428E+03   -0.73447E-07   -0.93185E-07  2880   0.129E-02
   1 F= -.38780167E+03 E0= -.38780167E+03  d E =-.740920E-30
  in kB      -3.37856    -3.34758    -3.49740     1.02941     0.03451    -0.25299
  largest force 9.7 meV/Å
point 12
DAV:  14    -0.387801616287E+03   -0.45435E-07   -0.86190E-07  2880   0.145E-02
   1 F= -.38780162E+03 E0= -.38780162E+03  d E =-.457563E-29
  in kB      -3.44330    -3.40645    -3.50147     1.10448     0.01316    -0.20285
  largest force 12.0 meV/Å
point 13
DAV:  14    -0.387801602565E+03   -0.56752E-07   -0.73280E-07  2880   0.140E-02
   1 F= -.38780160E+03 E0= -.38780160E+03  d E =-.124459E-27
  in kB      -3.52956    -3.35417    -3.43233     1.12098     0.03941    -0.27876
  largest force 9.0 meV/Å
point 14
DAV:  14    -0.387801671946E+03   -0.76590E-07   -0.76309E-07  2880   0.117E-02
   1 F= -.38780167E+03 E0= -.38780167E+03  d E =-.333735E-27
  in kB      -3.39238    -3.34848    -3.53266     1.05488     0.01496    -0.24920
  largest force 10.8 meV/Å
point 15
DAV:  14    -0.387801643355E+03   -0.48309E-07   -0.69967E-07  2880   0.140E-02
   1 F= -.38780164E+03 E0= -.38780164E+03  d E =-.304994E-27
  in kB      -3.44515    -3.38034    -3.45021     1.12920     0.02312    -0.21372
  largest force 8.1 meV/Å
point 16
DAV:  14    -0.387801653229E+03   -0.85191E-07   -0.62254E-07  2880   0.121E-02
   1 F= -.38780165E+03 E0= -.38780165E+03  d E =-.245669E-26
  in kB      -3.45525    -3.33495    -3.45604     1.09535     0.03850    -0.27499
  largest force 6.1 meV/Å
point 17
DAV:  14    -0.387801674165E+03   -0.44056E-07   -0.55916E-07  2784   0.118E-02
   1 F= -.38780167E+03 E0= -.38780167E+03  d E =-.241386E-26
  in kB      -3.45927    -3.39575    -3.49621     1.10341     0.01493    -0.24186
  largest force 7.7 meV/Å
point 18
DAV:  14    -0.387801660097E+03   -0.51612E-07   -0.40169E-07  2880   0.996E-03
   1 F= -.38780166E+03 E0= -.38780166E+03  d E =-.226253E-26
  in kB      -3.44927    -3.38793    -3.52939     1.06485     0.02184    -0.21599
  largest force 7.2 meV/Å
point 19
DAV:  14    -0.387801653415E+03   -0.63890E-07   -0.56615E-07  2880   0.124E-02
   1 F= -.38780165E+03 E0= -.38780165E+03  d E =-.110652E-25
  in kB      -3.46454    -3.34333    -3.46703     1.09484     0.03814    -0.27002
  largest force 6.0 meV/Å
point 20
DAV:  14    -0.387801653703E+03   -0.10699E-07   -0.12399E-07  2424   0.568E-03
   1 F= -.38780165E+03 E0= -.38780165E+03  d E =-.155370E-25
  in kB      -3.46228    -3.34232    -3.46360     1.09601     0.03765    -0.26952
  largest force 3.9 meV/Å
```

Less the offset, the relaxed stress is 0.015 0.000 -0.010 -0.034 -0.028 0.120 GPa, and the opposite strain's -0.019 -0.031 -0.019 -0.004 0.027 -0.110. Half their difference is 0.017 0.016 0.004 -0.015 -0.028 0.115 GPa. Doubled, that is 0.034 0.031 0.008 -0.030 -0.055 0.230 GPa, against the whole strain's 0.040 0.026 -0.005 -0.024 -0.053 0.226. The difference has a part of 0.0043 GPa that is common to the three normal stresses, and at most 0.0101 GPa besides. The first is read as noise in the pressure, which any strain would have, and over a normal strain of 1% it is 0.43 GPa in a constant. The second holds noise as well as any curvature, and over the whole strain's smallest component, 1.5%, it is 0.67 GPa.

### The tensor

A least-squares fit of a tensor with the crystal's symmetry to all these stresses has 15 to spare. It leaves at most 0.27 GPa unexplained in a constant, and a standard deviation of 0.18 GPa. With the atoms relaxed it is, in GPa:

```
    70.2     14.7     20.6     -0.7      2.6      2.8
    14.7     39.4     23.5     -2.7      4.3      1.7
    20.6     23.5     80.0     -0.9     -4.2     -0.2
    -0.7     -2.7     -0.9     15.1     -2.6     -1.7
     2.6      4.3     -4.2     -2.6     26.7     -3.5
     2.8      1.7     -0.2     -1.7     -3.5     15.1
```

With the atoms clamped it is:

```
   298.2     95.2     78.9     -3.9     -0.2    -21.0
    95.2    304.5     77.3     12.2     -4.4      4.3
    78.9     77.3    338.7      0.4    -10.2      0.9
    -3.9     12.2      0.4    112.1      0.1     -4.9
    -0.2     -4.4    -10.2      0.1    111.8     -3.9
   -21.0      4.3      0.9     -4.9     -3.9    125.2
```

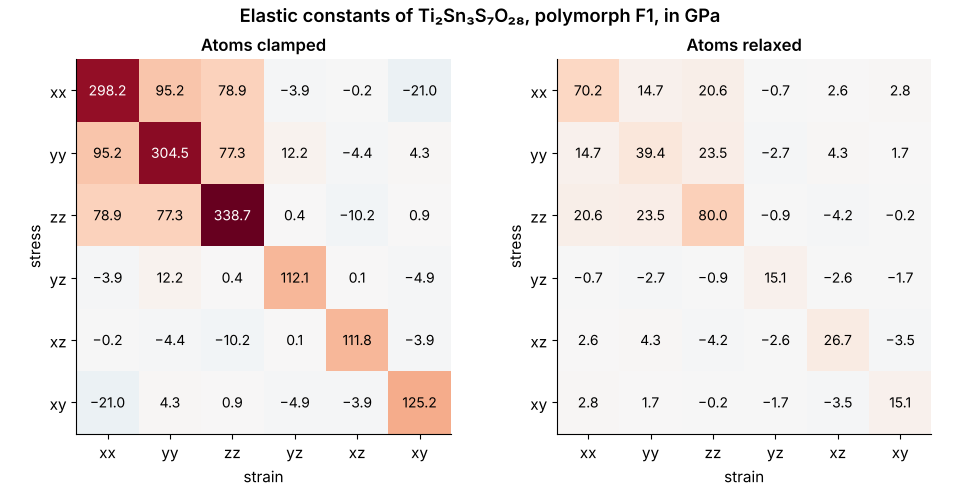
The elastic constants of polymorph F1 in GPa, with the atoms carried along by the strain (left) and after they relax (right). The atoms' own relaxation lowers the six diagonal constants by 76 to 88%.

The error bar of a constant is taken as the root of the summed squares of the fit's scatter, the change with the mesh and the change with the size of the strain, which is √(0.18² + 0.16² + 0.67²) = 0.71 GPa. A constant with an index of 1, 2 or 3 also has the noise in the pressure, which makes √(0.71² + 0.43²) = 0.83 GPa. It covers those alone, as far as the runs here test them. It leaves out the cutoff, the Fourier grids, the limit on forces, the stress left in the unstrained cell, the functional's error and the effect of temperature.

A crystal is mechanically stable if every strain costs energy, which needs all six eigenvalues to be positive in Kelvin's form, where each shear's row and column is multiplied by √2. They are 22.6, 25.8, 34.6, 51.5, 61.1 and 107.7 GPa. It is mechanically stable, since the tensor's least eigenvalue is 22.6 GPa, for a strain in the proportions ε₂ = −0.49, ε₃ = 0.27, ε₄ = 0.53, ε₅ = 0.53, ε₆ = 1. This tests uniform strains only. The atoms relax within each strained cell's own size and symmetry, so an unstable vibration need not show.

In 1 of the 15 cells the relaxation stopped above the limit on forces, at up to 8 meV/Å.

### A polycrystal's moduli

The compliance is the tensor's inverse. In 1/TPa it is:

```
   16.16    -3.88    -3.13    -0.82    -1.91    -3.12
   -3.88    33.43    -9.12     3.53    -6.64    -4.33
   -3.13    -9.12    16.23     0.41     4.73     3.00
   -0.82     3.53     0.41    69.18     7.52     9.30
   -1.91    -6.64     4.73     7.52    41.73    11.72
   -3.12    -4.33     3.00     9.30    11.72    71.24
```

Voigt's bound gives every grain the same strain. With A = C₁₁ + C₂₂ + C₃₃ = 189.6, B = C₁₂ + C₁₃ + C₂₃ = 58.8 and D = C₄₄ + C₅₅ + C₆₆ = 56.8 GPa, the bulk modulus is (A + 2B)/9 = 34.1 GPa and the shear modulus (A − B + 3D)/15 = 20.1 GPa. Reuss's bound gives every grain the same stress. The same sums of the compliance are A′ = 65.83, B′ = -16.14 and D′ = 182.16 per TPa, so the bulk modulus is 1/(A′ + 2B′) = 29.8 GPa and the shear modulus 15/(4A′ − 4B′ + 3D′) = 17.2 GPa.

Hill's means of the two bounds are K = 32.0 GPa and G = 18.6 GPa. Young's modulus is then 9KG/(3K + G) = 46.8 GPa, and Poisson's ratio (3K − 2G)/(6K + 2G) = 0.256. The universal index of anisotropy comes from the ratios of the bounds, as 5 × 20.095/17.156 + 34.132/29.811 − 6 = 1.00, where an isotropic solid has 0.

Pugh's ratio K/G is 1.72. The larger it is, the more easily the crystal shears for its resistance to compression.

### How it depends on direction

Written with four indices, C_ijkl is the entry of Voigt's matrix, and S_ijkl is that of the compliance above, halved for each of its two pairs of indices that is a shear. Along a unit vector n, Young's modulus is 1/(S_ijkl n_i n_j n_k n_l), and the linear compressibility, by which a pressure shortens that direction, is S_ijkk n_i n_j. The shear modulus and Poisson's ratio also depend on a second direction at right angles, so the table has their ranges. The squares of the three sound speeds are the eigenvalues of C_ijkl n_j n_l over the density. The directions are those of the conventional cell.

| direction | Young's modulus (GPa) | linear compressibility (1/TPa) | shear modulus (GPa) | Poisson's ratio | sound speeds (km/s) |
| --- | --- | --- | --- | --- | --- |
| [1 0 0] | 61.9 | 9.14 | 13.3 to 26.6 | 0.18 to 0.25 | 2.02, 2.85, 4.55 |
| [0 1 0] | 29.3 | 20.72 | 12.8 to 16.7 | 0.06 to 0.33 | 2.01, 2.20, 3.40 |
| [0 0 1] | 59.9 | 4.59 | 15.3 to 27.0 | 0.16 to 0.57 | 2.16, 2.84, 4.83 |
| [1 1 0] | 33.9 | 16.97 | 13.2 to 16.7 | 0.14 to 0.28 | 2.06, 2.29, 3.66 |
| [1 −1 0] | 28.5 | 19.37 | 15.6 to 19.8 | 0.08 to 0.37 | 2.24, 2.46, 3.49 |
| [1 0 1] | 55.8 | 3.97 | 13.0 to 29.7 | 0.20 to 0.58 | 2.00, 2.98, 4.70 |
| [1 0 −1] | 64.1 | 6.30 | 17.7 to 24.0 | 0.09 to 0.51 | 2.29, 2.71, 4.85 |
| [0 1 1] | 51.7 | 9.78 | 13.8 to 16.5 | 0.13 to 0.37 | 2.04, 2.37, 4.59 |
| [0 1 −1] | 42.4 | 11.13 | 14.7 to 22.0 | 0.06 to 0.47 | 2.15, 2.69, 4.24 |
| [1 1 1] | 41.1 | 7.84 | 13.8 to 21.3 | 0.22 to 0.46 | 2.02, 2.68, 4.38 |
| [1 1 −1] | 44.3 | 10.80 | 16.3 to 22.2 | 0.10 to 0.42 | 2.28, 2.66, 4.28 |
| [1 −1 1] | 42.7 | 11.18 | 13.4 to 21.8 | 0.03 to 0.50 | 2.02, 2.66, 4.27 |
| [1 −1 −1] | 54.5 | 11.24 | 15.0 to 17.1 | 0.15 to 0.23 | 2.11, 2.41, 4.62 |

Over all directions, given as Cartesian unit vectors, Young's modulus runs from 27.8 GPa along (-0.39, 0.92, 0.11) to 72.2 GPa along (-0.39, 0.06, 0.92), and the linear compressibility runs from 3.31 per TPa along (0.29, -0.05, 0.95) to 21.06 per TPa along (-0.20, 0.97, 0.11). The shear modulus runs from 11.5 to 30.5 GPa, and Poisson's ratio from -0.01 to 0.61.

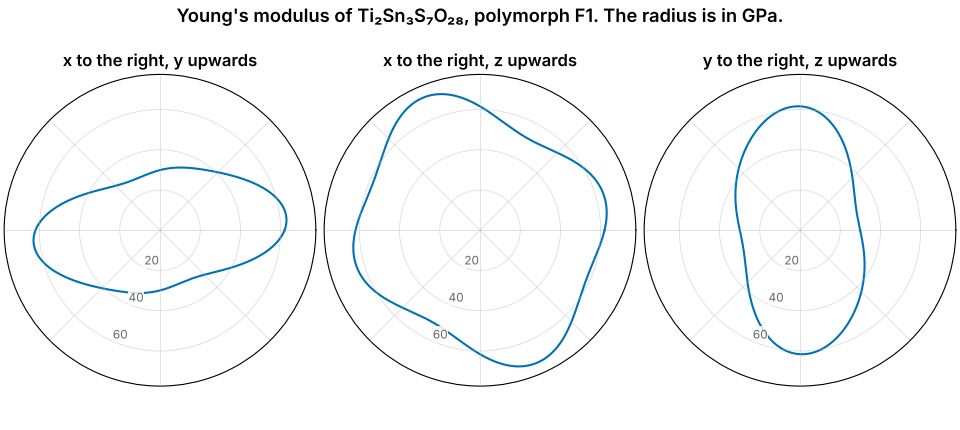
Young's modulus of polymorph F1 along each direction in the three Cartesian planes. An isotropic solid would give three equal circles. Over all directions, in these planes or not, it runs from 27.8 to 72.2 GPa.

### Sound and the Debye temperature

With the standard atomic masses, the cell's 1124.26 u in 548.50 Å³ make a density ρ of 3.404 g/cm³. In a polycrystal the longitudinal speed is √((K + 4G/3)/ρ) = 4.085 km/s and the transverse √(G/ρ) = 2.339 km/s. With these as v_l and v_t, Debye's mean speed is v = [(2/v_t³ + 1/v_l³)/3]^(−1/3) = 2.599 km/s. Averaging the single crystal's own 1/v³ over directions gives 2.544 km/s instead. With 40 atoms in the cell, Debye's wave number is k_D = (6π² N/V)^(1/3) = 1.6285 per Å, and the Debye temperature is ħ k_D v/k_B = 323 K. It governs the lattice's heat capacity at low temperatures, and ignores the optical branches.

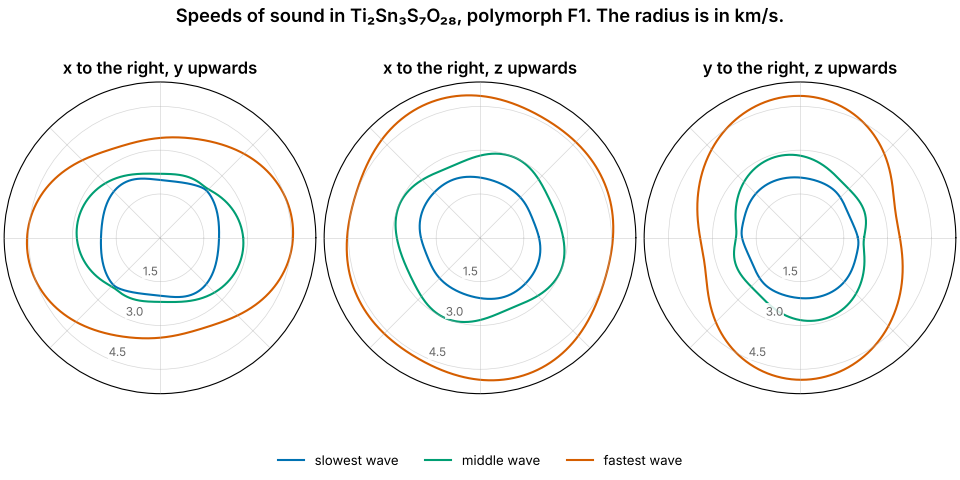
The phase speeds of the three sound waves of polymorph F1 along each direction in the three Cartesian planes. In these planes the slowest falls to 1.85 km/s, and the fastest reaches 4.94 km/s.

For error bars, the working above was repeated on 1,000 tensors. In each, every independent constant was shifted by a Gaussian draw with a standard deviation of 0.71 GPa. The noise in the pressure, 0.43 GPa, was drawn once for all the constants whose indices are both at most 3, and separately for each that has one such index. Half the range that holds the middle 68% of the results gives K = 32.0 ± 0.5 GPa, G = 18.6 ± 0.3 GPa, a Young's modulus of 46.8 ± 0.7 GPa, a Poisson's ratio of 0.256 ± 0.005, a longitudinal speed of 4.09 ± 0.03 km/s, a transverse speed of 2.34 ± 0.02 km/s and a Debye temperature of 323 ± 3 K. These leave out the uncertainty of Hill's mean itself, which the bounds put within ±2.2 GPa for K and ±1.5 GPa for G.

### Films

A film that is held to a substrate has an equal strain e in its plane and no stress on its faces. Its energy per volume is M e², where M is the plane's biaxial modulus, and its strain along the normal is proportional to e. The tensor gives these for the low-index planes:

| plane | biaxial modulus (GPa) | normal strain over e | energy at a misfit of 2% (meV/atom) |
| --- | --- | --- | --- |
| (1 0 0) | 73.7 | -0.49 | 2.5 |
| (0 1 0) | 73.3 | -1.00 | 2.5 |
| (0 0 1) | 55.7 | -0.57 | 1.9 |
| (1 1 0) | 65.3 | -0.73 | 2.2 |
| (1 0 1) | 63.7 | -0.57 | 2.2 |
| (1 0 −1) | 72.5 | -0.53 | 2.5 |
| (1 −1 0) | 71.2 | -0.72 | 2.4 |
| (0 1 1) | 62.0 | -0.76 | 2.1 |
| (0 1 −1) | 68.1 | -0.75 | 2.3 |
| (1 1 1) | 55.2 | -0.83 | 1.9 |
| (1 1 −1) | 71.0 | -0.63 | 2.4 |
| (1 −1 1) | 73.5 | -0.52 | 2.5 |
| (1 −1 −1) | 69.2 | -0.74 | 2.4 |

### How far to trust it

These are the constants of a perfect crystal at 0 K without vibrations. Warming usually softens a crystal, and pores soften a polycrystal much more. No error bar here covers the functional's own error. The cell has no centre of inversion, so a strain may polarise it. These constants are at zero electric field, and the sound speeds leave out the stiffening that such a polarisation would bring.

## Compression and biaxial strain of Ti2Sn3S7O28, polymorph F1

The elastic constants hold for small strains. These calculations go further, to see how the crystal stiffens under pressure, which of its bonds give way, and what it would cost to hold it to a substrate. They also follow its gap.

This polymorph has several orderings, and the values are for one of them: F1-1, 40 atoms in P1, standing for 59% of the weight at 300 K.

### The set-up

The settings and the unstrained structure are those of the elastic constants: VASP with plane waves up to 600 eV and r²SCAN+rVV10, in a cell of 40 atoms with a 4×2×2 k-mesh. There is no spin polarisation or spin–orbit coupling. Normal stresses first have the finite basis's offset taken off, which the strained cells put at 0.365 GPa, with tension positive, times the unstrained volume over the cell's own. The unstrained cell keeps a stress of -0.003 -0.008 -0.019 -0.011 -0.003 0.006 GPa, with tension positive and in the order xx, yy, zz, yz, xz, xy. All pressures, stresses and energies here are counted from the unstrained cell's. A gap is the least over the k-mesh and the two k-points at which an earlier k-mesh had its band edges, so an edge that moved elsewhere, or to another k-point that was equivalent before the strain, would be missed. The k-points are in the calculated cell's reciprocal vectors. A relaxation starts from a guess in the open learned potential PET-OMat, as far as that stays near the start, and DFT takes it to forces under 10 meV/Å, or 20 after eight points. One that doesn't get there may end by repeating its best geometry. For each point the listings have VASP's last cycle, its energy in eV and its stress, and then the largest force. The stress is in kbar, in the order xx, yy, zz, xy, yz, zx, and is positive in compression, so a tenth of the mean of the first three is a pressure in GPa. The unstrained cell's last point was:

```
DAV:  14    -0.387803113060E+03   -0.15101E-07   -0.14099E-07  2592   0.639E-03
   1 F= -.38780311E+03 E0= -.38780311E+03  d E =-.241828E-32
  in kB      -3.61793    -3.56805    -3.46460    -0.05540     0.10825     0.02645
```

The levels, in eV, are:

```
on the mesh  k = 0.0000 0.5000 0.5000  highest filled 2.1196  lowest empty 4.3734
on the mesh  k = 0.0000 0.5000 0.0000  highest filled 2.1173  lowest empty 4.3732
at an edge   k = 0.0000 0.3333 0.5000  highest filled 2.1115  lowest empty 4.3739
at an edge   k = 0.0000 0.3333 0.0000  highest filled 2.1092  lowest empty 4.3738
```

The gap is 4.3732 − 2.1196 = 2.2536 eV.

### Under pressure

At each pressure the cell and the atoms relax to the least enthalpy, E + PV. The cell keeps its atoms and whatever symmetry it has, so a transition that needs a larger or less symmetric one would not show. Space groups are those found within 0.01 Å.

At a target of 1.50 GPa the points were:

```
point 1
DAV:  14    -0.387543632246E+03    0.10937E-05   -0.26793E-06  3752   0.254E-02
   1 F= -.38754363E+03 E0= -.38754363E+03  d E =-.295451E-33
  in kB       7.12559     9.22270     8.83509     0.92110     0.36425     1.62993
  largest force 486.6 meV/Å
point 2
DAV:  15    -0.387608243172E+03    0.18462E-05   -0.71219E-06  4480   0.345E-02
   1 F= -.38760824E+03 E0= -.38760824E+03  d E =-.194848E-24
  in kB       9.69154     8.35627     9.25361     0.06059    -0.06948    -0.02771
  largest force 265.6 meV/Å
point 3
DAV:  16    -0.387631583867E+03   -0.76228E-06   -0.11305E-05  4672   0.462E-02
   1 F= -.38763158E+03 E0= -.38763158E+03  d E =-.174598E-39
  in kB       4.67256     1.94066     2.23588     1.38293    -0.33401     0.14147
  largest force 835.6 meV/Å
point 4
DAV:  15    -0.387624390139E+03   -0.50522E-06   -0.71438E-06  4648   0.352E-02
   1 F= -.38762439E+03 E0= -.38762439E+03  d E =-.182459E-41
  in kB      11.81138     9.85856     9.51460    -1.00838    -0.15131    -1.77089
  largest force 823.3 meV/Å
point 5
DAV:  15    -0.387634860046E+03   -0.79094E-06   -0.14738E-05  5384   0.426E-02
   1 F= -.38763486E+03 E0= -.38763486E+03  d E =-.452005E-50
  in kB      14.70926    18.70523    16.25778    -0.09882     0.43621     1.30297
  largest force 599.8 meV/Å
point 6
DAV:  15    -0.387651621786E+03   -0.46454E-06   -0.89542E-06  4768   0.338E-02
   1 F= -.38765162E+03 E0= -.38765162E+03  d E =-.598829E-14
  in kB      11.80912     8.19162    11.54742    -0.67083     0.21950    -1.52218
  largest force 932.1 meV/Å
point 7
DAV:  15    -0.387662585159E+03   -0.77835E-06   -0.82552E-06  4584   0.356E-02
   1 F= -.38766259E+03 E0= -.38766259E+03  d E =-.992216E-25
  in kB       9.37188     9.34869     9.51341     0.52587    -0.11932     0.26889
  largest force 306.2 meV/Å
point 8
DAV:  14    -0.387670724448E+03    0.18405E-07   -0.44024E-06  3952   0.279E-02
   1 F= -.38767072E+03 E0= -.38767072E+03  d E =-.293697E-14
  in kB      10.33997    10.04731     9.73817    -0.03989     0.06540    -0.32056
  largest force 179.3 meV/Å
point 9
DAV:  15    -0.387681301439E+03   -0.12427E-06   -0.11686E-05  4832   0.333E-02
   1 F= -.38768130E+03 E0= -.38768130E+03  d E =-.410622E-14
  in kB       9.63914     9.71964     9.99860     0.62482     0.26050    -0.08775
  largest force 382.6 meV/Å
point 10
DAV:  14    -0.387687918559E+03    0.70269E-06   -0.32808E-06  3592   0.289E-02
   1 F= -.38768792E+03 E0= -.38768792E+03  d E =-.465809E-13
  in kB      12.52765    11.57246    10.88913     0.09454    -0.09679    -0.34373
  largest force 217.3 meV/Å
point 11
DAV:  13    -0.387689042611E+03   -0.62066E-06   -0.70987E-06  4400   0.376E-02
   1 F= -.38768904E+03 E0= -.38768904E+03  d E =-.350948E-13
  in kB      11.10594    11.84010    12.46730     0.08217    -0.04841     0.28430
  largest force 149.6 meV/Å
point 12
DAV:  13    -0.387695242636E+03    0.46299E-06   -0.45303E-06  3976   0.359E-02
   1 F= -.38769524E+03 E0= -.38769524E+03  d E =-.100716E-12
  in kB      10.93833    10.64371    10.87367    -0.65616     0.25704     0.18165
  largest force 231.4 meV/Å
point 13
DAV:  13    -0.387695646307E+03    0.14792E-05   -0.76164E-06  4696   0.451E-02
   1 F= -.38769565E+03 E0= -.38769565E+03  d E =-.643461E-11
  in kB      10.19516    10.29765    10.46614     0.91140    -0.03488     0.00985
  largest force 324.2 meV/Å
point 14
DAV:  11    -0.387696211241E+03    0.42380E-06   -0.57598E-06  4296   0.341E-02
   1 F= -.38769621E+03 E0= -.38769621E+03  d E =-.452060E-11
  in kB      11.09302    11.46009    11.82039     0.16504     0.17307    -0.13493
  largest force 78.2 meV/Å
point 15
DAV:  11    -0.387698826686E+03    0.89960E-06   -0.15523E-05  5400   0.463E-02
   1 F= -.38769883E+03 E0= -.38769883E+03  d E =-.157354E-12
  in kB      11.46355    11.42810    11.18187    -0.37412     0.06035     0.23847
  largest force 119.8 meV/Å
point 16
DAV:  11    -0.387697523949E+03   -0.38178E-06   -0.76549E-06  4480   0.313E-02
   1 F= -.38769752E+03 E0= -.38769752E+03  d E =-.422616E-11
  in kB      11.17231    11.24822    11.49681     0.02033     0.03265    -0.00076
  largest force 25.9 meV/Å
point 17
DAV:   9    -0.387698384853E+03   -0.20984E-06   -0.15287E-05  5032   0.528E-02
   1 F= -.38769838E+03 E0= -.38769838E+03  d E =-.254664E-11
  in kB      11.29093    11.19069    11.30657    -0.12496     0.06642     0.11909
  largest force 43.0 meV/Å
point 18
DAV:   9    -0.387699577269E+03    0.92820E-06   -0.14036E-05  5432   0.528E-02
   1 F= -.38769958E+03 E0= -.38769958E+03  d E =-.199198E-11
  in kB      11.13301    11.16991    11.25971    -0.06458     0.06234     0.18366
  largest force 67.6 meV/Å
point 19
DAV:  11    -0.387700587613E+03    0.23415E-06   -0.76022E-06  4816   0.366E-02
   1 F= -.38770059E+03 E0= -.38770059E+03  d E =-.270238E-11
  in kB      10.99642    11.29827    11.21155     0.06140     0.02655     0.15539
  largest force 57.4 meV/Å
point 20
DAV:  10    -0.387701289386E+03    0.91535E-06   -0.97745E-06  4560   0.290E-02
   1 F= -.38770129E+03 E0= -.38770129E+03  d E =-.517095E-11
  in kB      11.19795    11.27228    11.55204     0.01474     0.06152     0.00526
  largest force 29.5 meV/Å
point 21
DAV:  10    -0.387700523333E+03    0.80089E-06   -0.74944E-06  4200   0.271E-02
   1 F= -.38770052E+03 E0= -.38770052E+03  d E =-.488385E-11
  in kB      11.27810    11.39642    11.50433    -0.02805     0.12805    -0.01157
  largest force 22.7 meV/Å
point 22
DAV:   9    -0.387700262276E+03    0.77816E-06   -0.23158E-06  3672   0.250E-02
   1 F= -.38770026E+03 E0= -.38770026E+03  d E =-.684904E-11
  in kB      11.32675    11.27347    11.43887    -0.09696     0.14292     0.00949
  largest force 19.0 meV/Å
```

The last point's cell, positions and forces are:

```
  volume of cell :      525.55
      direct lattice vectors                 reciprocal lattice vectors
     4.861931618  0.010130111  0.013764498     0.205571899  0.016924805  0.025575689
    -0.758949236  9.221632578 -0.002177707    -0.000305277  0.108422165  0.028036478
    -1.207961130 -3.033131306 11.716517804    -0.000241561  0.000000269  0.085324756

 POSITION                                       TOTAL-FORCE (eV/Angst)
 -----------------------------------------------------------------------------------
      1.52184     -0.71080     11.10288        -0.000127      0.000307     -0.001448
     -0.44917      4.57516      6.84926         0.001274      0.000740     -0.002103
      2.31222      7.98446      4.16702        -0.000331      0.005141      0.002021
      0.63678      6.35842      4.82084         0.002424     -0.001269      0.001505
      3.24600      5.37421      8.81721         0.000721      0.003267      0.002199
     -0.61823     -1.32651     10.17923        -0.000780     -0.000116     -0.001814
      2.94200      4.79274      0.72025        -0.000590      0.000579     -0.000069
      1.80141      1.28398      4.30631         0.005652      0.018110     -0.001426
      1.79244     -0.56311      6.49463        -0.001050      0.000398     -0.005067
      1.95945     -1.86679      8.48869        -0.001807     -0.002144      0.002366
      3.46924      2.91533      4.81481        -0.003678     -0.005432     -0.003931
      3.06125      7.23642      0.59012        -0.000351      0.001534     -0.000493
     -0.02624      3.59837      9.00327         0.001944     -0.000104      0.001953
      2.91233      5.77440      4.97507        -0.001893      0.001899      0.000257
      0.16024      0.96120      9.99495        -0.000554     -0.001194     -0.000023
      2.70858      3.21832      7.82719         0.000075     -0.000290      0.000817
      0.65669      3.08347      0.39573        -0.000289      0.000363     -0.002526
      1.95260      6.10490      2.78841         0.004292     -0.003427     -0.006918
      2.14831      3.10526      2.79038        -0.004332     -0.004354      0.014243
      3.94936     -0.97061      7.42814         0.010113     -0.001561     -0.000914
      0.20117      5.89974      0.46741         0.000510      0.000723      0.002285
      1.20426      3.53128      5.00011         0.004483     -0.004486     -0.005576
      2.31118      2.82131     10.37425        -0.000352     -0.000352     -0.003980
      2.45110      0.50384      8.57670         0.000711     -0.000354      0.000823
      0.44281      1.70106      7.23632        -0.000416      0.000472      0.000487
     -0.28847      4.55427      3.05665        -0.001199      0.000444      0.000976
      4.26801      0.76182      2.07057        -0.009920      0.009718      0.003356
      1.32112     -0.11205      0.80205         0.008445      0.000607     -0.013588
      1.95863      6.61072      4.18310        -0.001120     -0.004403      0.006545
      0.16630     -0.26989     10.81497        -0.000071      0.000486      0.001975
     -1.08449      4.20157      8.12869        -0.000050     -0.001220     -0.001808
      2.53864     -0.73814      7.74636        -0.003719      0.002355      0.005325
      3.60214      6.00282      0.10292        -0.001496     -0.001766      0.002335
      2.13637      2.67593      4.21569        -0.000334     -0.007187     -0.005321
      0.50287     -0.17628      1.98638         0.000869     -0.010813      0.008832
      1.25533      2.08053      8.66176        -0.003327     -0.001822     -0.002175
     -0.38387      4.65050      4.80133         0.000739      0.008048      0.001312
      1.15113      4.56877      1.68874        -0.001713     -0.004447      0.000193
     -0.06092      0.30146      5.71063        -0.002278      0.001909     -0.000369
      1.76017      6.49553     10.41567        -0.000472     -0.000358     -0.000255
 -----------------------------------------------------------------------------------
    total drift:                                0.005964      0.006550     -0.010725
```

The levels, in eV, are:

```
on the mesh  k = 0.0000 0.5000 0.5000  highest filled 2.6845  lowest empty 4.7864
on the mesh  k = 0.0000 0.5000 0.0000  highest filled 2.6771  lowest empty 4.7864
at an edge   k = 0.0000 0.3333 0.5000  highest filled 2.6740  lowest empty 4.7873
at an edge   k = 0.0000 0.3333 0.0000  highest filled 2.6678  lowest empty 4.7872
```

The gap is 4.7864 − 2.6845 = 2.1019 eV.

At a target of 4.00 GPa the points were:

```
point 1
DAV:  14    -0.387135443643E+03    0.18014E-06   -0.37346E-06  3856   0.264E-02
   1 F= -.38713544E+03 E0= -.38713544E+03  d E =-.315279E-15
  in kB      26.52024    26.38628    27.08543     2.04069     1.39602     0.22871
  largest force 576.7 meV/Å
point 2
DAV:  15    -0.387164668553E+03    0.19136E-05   -0.91125E-06  4568   0.438E-02
   1 F= -.38716467E+03 E0= -.38716467E+03  d E =-.640050E-57
  in kB      34.24186    33.29356    34.53631     0.29051    -0.00268    -0.74308
  largest force 201.5 meV/Å
point 3
DAV:  15    -0.387166904909E+03   -0.86076E-06   -0.16876E-05  5504   0.401E-02
   1 F= -.38716690E+03 E0= -.38716690E+03  d E =-.242562E-34
  in kB      32.90520    32.67177    32.78531     1.51436    -0.34404     0.39089
  largest force 543.8 meV/Å
point 4
DAV:  15    -0.387164189735E+03    0.17481E-05   -0.17473E-05  5480   0.349E-02
   1 F= -.38716419E+03 E0= -.38716419E+03  d E =-.337955E-23
  in kB      39.06978    38.28749    36.42910    -1.90874    -0.00353    -0.03751
  largest force 607.9 meV/Å
point 5
DAV:  14    -0.387193538190E+03    0.17752E-05   -0.10380E-05  4784   0.303E-02
   1 F= -.38719354E+03 E0= -.38719354E+03  d E =-.204918E-16
  in kB      36.99457    36.80430    36.75440    -0.33730     0.02569    -0.17397
  largest force 152.6 meV/Å
point 6
DAV:  13    -0.387198720615E+03    0.63380E-06   -0.69433E-06  4216   0.365E-02
   1 F= -.38719872E+03 E0= -.38719872E+03  d E =-.140047E-13
  in kB      34.56382    35.86567    36.07917     0.60975     0.37147     0.23246
  largest force 336.5 meV/Å
point 7
DAV:  12    -0.387199764688E+03   -0.70582E-06   -0.12675E-05  4944   0.420E-02
   1 F= -.38719976E+03 E0= -.38719976E+03  d E =-.267279E-55
  in kB      35.86696    35.75142    35.79512    -0.00905     0.04254    -0.09415
  largest force 40.1 meV/Å
point 8
DAV:  11    -0.387200596922E+03   -0.75801E-06   -0.88334E-06  4752   0.339E-02
   1 F= -.38720060E+03 E0= -.38720060E+03  d E =-.261955E-14
  in kB      35.57633    36.03321    36.21604     0.23310     0.12893     0.11764
  largest force 132.1 meV/Å
point 9
DAV:   9    -0.387202588499E+03    0.13130E-05   -0.11395E-05  4784   0.491E-02
   1 F= -.38720259E+03 E0= -.38720259E+03  d E =-.925783E-13
  in kB      35.75097    35.95720    35.97565     0.09458     0.12899     0.02811
  largest force 48.9 meV/Å
point 10
DAV:  11    -0.387205898648E+03    0.40862E-06   -0.51732E-06  4112   0.381E-02
   1 F= -.38720590E+03 E0= -.38720590E+03  d E =-.143068E-11
  in kB      35.91412    35.77406    35.86849    -0.04587     0.07176    -0.04169
  largest force 37.0 meV/Å
point 11
DAV:   9    -0.387202870440E+03    0.11135E-05   -0.17600E-05  5232   0.527E-02
   1 F= -.38720287E+03 E0= -.38720287E+03  d E =-.573123E-12
  in kB      36.06770    36.15692    36.33069    -0.06772     0.07054     0.02766
  largest force 9.8 meV/Å
```

The last point's cell, positions and forces are:

```
  volume of cell :      496.20
      direct lattice vectors                 reciprocal lattice vectors
     4.764195457  0.006656285  0.030599586     0.209713709  0.017541245  0.025037693
    -0.750383409  8.960100969  0.007762606    -0.000336394  0.111553361  0.028108691
    -1.141239338 -2.929143734 11.611068187    -0.000552451 -0.000120807  0.086039944

 POSITION                                       TOTAL-FORCE (eV/Angst)
 -----------------------------------------------------------------------------------
      1.51368     -0.74441     11.03162        -0.001515     -0.001547      0.000464
     -0.42505      4.54421      6.78709        -0.001127     -0.000255     -0.001214
      2.20565      7.94631      3.89460        -0.000931      0.003456     -0.001939
      0.60608      6.34146      4.71173        -0.000253     -0.000773      0.001607
      3.14094      5.24553      8.77827        -0.000823     -0.000315     -0.002048
     -0.62232     -1.44383     10.17375         0.001069      0.000546      0.001131
      2.92755      4.61275      0.69772        -0.000514      0.000267     -0.000830
      1.69856      1.28165      4.39603         0.001752     -0.002712     -0.000456
      1.95652     -0.55250      6.41492        -0.000282      0.000345     -0.002477
      1.87837     -1.89262      8.39100        -0.001147     -0.000151      0.003903
      3.47243      2.82647      4.79596        -0.000610     -0.000775     -0.001588
      3.04319      7.05646      0.64427         0.000545      0.001356      0.003169
     -0.00299      3.51785      8.91569        -0.001166     -0.000967      0.003450
      2.89056      5.86984      4.98821         0.002335     -0.000869      0.001564
      0.11917      0.86531      9.89803        -0.000354      0.000200     -0.001675
      2.66525      3.11114      7.71406        -0.001011      0.003472      0.001037
      0.58099      2.93210      0.42876         0.000446     -0.001632     -0.000529
      1.99552      5.88940      2.76839         0.001594     -0.002149     -0.003336
      2.12271      2.96594      2.77776        -0.000298     -0.000980     -0.000781
     -0.76712     -1.06305      7.48531         0.000897      0.001679      0.002133
      0.27007      5.73397      0.38166         0.001833     -0.000196     -0.000669
      1.26576      3.60409      4.96794         0.000778      0.000737      0.000206
      2.27427      2.80993     10.26432        -0.002914      0.002970     -0.002714
      2.45209      0.44575      8.56309         0.001266     -0.000604     -0.000784
      0.43296      1.60967      7.14947        -0.001926     -0.000102      0.000986
     -0.31264      4.48497      3.02380        -0.000414      0.000960     -0.000587
      4.17819      0.85141      2.03397         0.003041      0.001160      0.004901
      1.42093     -0.12387      0.98619        -0.001782      0.000876     -0.000648
      1.93222      6.56891      4.07725        -0.002241     -0.003478      0.003260
      0.14246     -0.34615     10.74809         0.000417      0.002153     -0.000373
     -1.06664      4.11179      8.04436         0.000623      0.000641     -0.000716
      2.57724     -0.78997      7.72763        -0.000912      0.000766     -0.000960
      3.56195      5.83766      0.09588        -0.000574     -0.000792      0.002951
      2.12111      2.63855      4.22782         0.000689     -0.000017     -0.001087
      0.47131     -0.12742      2.06811         0.000035      0.001246     -0.002986
      1.22852      1.97689      8.58623         0.009180      0.003404     -0.000601
     -0.37830      4.63255      4.76432        -0.005216     -0.007300      0.002339
      1.13358      4.41125      1.67138         0.000036     -0.001220     -0.000317
      0.01075      0.14504      5.66770        -0.001153      0.000208     -0.002779
      1.55163      6.16006     10.35076         0.000626      0.000391     -0.001007
 -----------------------------------------------------------------------------------
    total drift:                               -0.004342     -0.010908     -0.005630
```

The levels, in eV, are:

```
on the mesh  k = 0.0000 0.5000 0.5000  highest filled 3.4089  lowest empty 5.3352
on the mesh  k = 0.5000 0.5000 0.5000  highest filled 3.1991  lowest empty 5.3224
at an edge   k = 0.0000 0.3333 0.5000  highest filled 3.3957  lowest empty 5.3366
at an edge   k = 0.0000 0.3333 0.0000  highest filled 3.3755  lowest empty 5.3368
```

The gap is 5.3224 − 3.4089 = 1.9135 eV.

At a target of 7.00 GPa the points were:

```
point 1
DAV:  14    -0.386530962589E+03    0.19389E-05   -0.27858E-06  3720   0.237E-02
   1 F= -.38653096E+03 E0= -.38653096E+03  d E =-.181754E-26
  in kB      55.01746    54.49051    55.78033     1.37943     0.89444     0.34158
  largest force 341.5 meV/Å
point 2
DAV:  15    -0.386445007271E+03    0.14122E-05   -0.11058E-05  4688   0.422E-02
   1 F= -.38644501E+03 E0= -.38644501E+03  d E =-.251892E-40
  in kB      64.32147    63.28943    64.52309    -0.19928    -0.00796    -0.29334
  largest force 184.5 meV/Å
point 3
DAV:  15    -0.386363199753E+03   -0.86897E-06   -0.10469E-05  4880   0.375E-02
   1 F= -.38636320E+03 E0= -.38636320E+03  d E =-.959345E-23
  in kB      66.12714    65.82835    66.96295    -0.61032     0.83902     0.27160
  largest force 123.1 meV/Å
point 4
DAV:  13    -0.386379079795E+03    0.33279E-06   -0.11378E-05  4888   0.461E-02
   1 F= -.38637908E+03 E0= -.38637908E+03  d E =-.102423E-57
  in kB      66.58099    66.24493    66.04626     0.10375     0.14526     0.63621
  largest force 98.7 meV/Å
point 5
DAV:  12    -0.386393364329E+03   -0.12153E-05   -0.16242E-05  5136   0.347E-02
   1 F= -.38639336E+03 E0= -.38639336E+03  d E =-.913493E-52
  in kB      65.71050    65.42752    65.87628     0.06996     0.12420    -0.17931
  largest force 124.2 meV/Å
point 6
DAV:  11    -0.386388993346E+03   -0.10929E-05   -0.12490E-05  5112   0.423E-02
   1 F= -.38638899E+03 E0= -.38638899E+03  d E =-.785795E-43
  in kB      65.66728    65.62418    65.69348    -0.10316     0.11378     0.06119
  largest force 41.7 meV/Å
point 7
DAV:  10    -0.386378668420E+03    0.20083E-06   -0.12088E-05  4624   0.338E-02
   1 F= -.38637867E+03 E0= -.38637867E+03  d E =-.120336E-37
  in kB      66.01611    66.18093    66.29858    -0.01314     0.16698     0.08175
  largest force 20.8 meV/Å
point 8
DAV:   9    -0.386378744395E+03    0.10517E-05   -0.19831E-05  5400   0.547E-02
   1 F= -.38637874E+03 E0= -.38637874E+03  d E =-.132381E-33
  in kB      65.86572    65.85582    65.92385    -0.04337     0.11591     0.09277
  largest force 19.7 meV/Å
point 9
DAV:  11    -0.386376194865E+03   -0.23215E-06   -0.53138E-06  4216   0.367E-02
   1 F= -.38637619E+03 E0= -.38637619E+03  d E =-.211515E-30
  in kB      65.70660    65.70782    65.78664    -0.08444     0.16402     0.10887
  largest force 17.2 meV/Å
```

The last point's cell, positions and forces are:

```
  volume of cell :      471.83
      direct lattice vectors                 reciprocal lattice vectors
     4.680353058 -0.006894359  0.038906628     0.213479779  0.018578355  0.024863367
    -0.762368914  8.749611622  0.007921472    -0.000067144  0.114259293  0.028324298
    -1.092117410 -2.853773098 11.509438544    -0.000721603 -0.000141442  0.086781668

 POSITION                                       TOTAL-FORCE (eV/Angst)
 -----------------------------------------------------------------------------------
      1.48053     -0.77815     10.94744         0.000504      0.000414     -0.001494
     -0.42175      4.49105      6.72533         0.002868     -0.000254     -0.002337
      2.89596     -0.87783      3.75573         0.001291     -0.007358     -0.001531
      0.58175      6.27191      4.64201         0.000797     -0.000748     -0.000993
      3.01307      5.10732      8.71777         0.000760      0.004853      0.001001
     -0.65785     -1.53101     10.15604         0.001027      0.004906     -0.003680
      2.91829      4.49783      0.68482         0.001723      0.004510     -0.001190
      1.60797      1.25636      4.40070         0.003736      0.000994     -0.000607
      2.02558     -0.52567      6.34415        -0.002988     -0.002016      0.003750
      1.79323     -1.92933      8.26236         0.001887      0.001123      0.000727
      3.47135      2.70251      4.75732        -0.000186      0.000233      0.000177
      3.04408      6.94537      0.63650        -0.000998     -0.005820      0.002400
     -0.01219      3.44196      8.83633         0.001796      0.001115      0.001656
      2.85957      5.86258      4.96301        -0.003246      0.002634     -0.000557
      0.06148      0.79100      9.80548         0.000151      0.000188      0.004565
      2.60378      2.99315      7.59696         0.000831      0.001006      0.000281
      0.50609      2.83281      0.45175         0.000409     -0.000761     -0.001646
      1.99982      5.76497      2.73556        -0.001704     -0.001038      0.015129
      2.11472      2.86264      2.74339        -0.000512     -0.001770      0.000556
     -0.69883     -1.11049      7.49474        -0.000847      0.001385     -0.004147
      0.33210      5.62699      0.31077         0.001615     -0.000442      0.006837
      1.31820      3.61191      4.91832        -0.001764     -0.001286      0.001676
      2.24065      2.77313     10.14798        -0.000998      0.001386      0.003066
      2.40825      0.38017      8.54213         0.000158     -0.000618     -0.001166
      0.37941      1.53789      7.07319         0.002003      0.002290      0.000777
     -0.32292      4.41116      2.98714         0.002520     -0.004277     -0.001401
      4.18598      0.91470      2.12304        -0.001440     -0.006749     -0.000657
      1.52428     -0.06557      1.10826        -0.016515     -0.002442      0.003231
      1.90481      6.49815      4.00870         0.002178     -0.000570     -0.006191
      0.09791     -0.40581     10.67655         0.000871      0.001709     -0.000555
     -1.07985      4.01992      7.95924         0.001014     -0.002203     -0.000853
      2.56140     -0.83290      7.68143        -0.000236      0.000464     -0.000990
      3.53629      5.71907      0.07147        -0.004431      0.001201     -0.000663
      2.10945      2.57625      4.19949        -0.001136     -0.001262      0.001064
      0.50010     -0.11320      2.11861         0.005728      0.005121     -0.015384
      1.17580      1.88166      8.51106         0.000458     -0.001918     -0.005655
     -0.37474      4.56579      4.72513        -0.000653      0.004754      0.001279
      1.12293      4.29968      1.64963         0.001398      0.002572      0.000591
      0.02010      0.04425      5.61130         0.000968     -0.001400      0.001773
      1.28731      5.87201     10.23925         0.000966      0.000079      0.001161
 -----------------------------------------------------------------------------------
    total drift:                                0.001462     -0.005494     -0.008232
```

The levels, in eV, are:

```
on the mesh  k = 0.0000 0.5000 0.5000  highest filled 4.1018  lowest empty 5.8899
on the mesh  k = 0.5000 0.5000 0.5000  highest filled 3.9959  lowest empty 5.7459
at an edge   k = 0.0000 0.3333 0.5000  highest filled 4.0895  lowest empty 5.8911
at an edge   k = 0.0000 0.3333 0.0000  highest filled 4.0649  lowest empty 5.8916
```

The gap is 5.7459 − 4.1018 = 1.6441 eV.

Together, the points are:

| pressure (GPa) | volume (Å³/atom) | energy (meV/atom) | a, b, c (Å) | space group | gap (eV) | S–O (Å) | Sn–O (Å) | Ti–O (Å) |
| --- | --- | --- | --- | --- | --- | --- | --- | --- |
| 0.000 | 13.713 | 0.00 | 4.9283, 9.4715, 12.2581 | P1 | 2.254 | 1.4744 | 2.1701 | 1.9715 |
| 1.506 | 13.139 | 2.57 | 4.8620, 9.2528, 12.1629 | P1 | 2.102 | 1.4728 | 2.1606 | 1.9661 |
| 4.012 | 12.405 | 15.01 | 4.7643, 8.9915, 12.0291 | P1 | 1.913 | 1.4705 | 2.1566 | 1.9612 |
| 6.988 | 11.796 | 35.67 | 4.6805, 8.7828, 11.9081 | P1 | 1.644 | 1.4683 | 2.1611 | 1.9551 |

By 6.99 GPa the crystal's lengths have changed by -4.90% on average, and its mean bond lengths by -0.42% for S–O, -0.41% for Sn–O and -0.83% for Ti–O. The columns of bonds follow the same pairs of atoms at every pressure, those that at rest are within 1.2 times an atom's nearest distance and under 1 Å longer than the sum of the covalent radii, or else under 1.1 times that sum, counting only a cation's distances to anions. No kind of bond shortens nearly as much as the cell, so the volume is lost largely by bending or from the spaces between the polyhedra.

The Birch–Murnaghan equation of third order is P = (3K/2)(x⁷ − x⁵)[1 + (3/4)(K′ − 4)(x² − 1)], with x = (V₀/V)^(1/3). With V₀ held at 13.713 Å³/atom, a fit to 4 points gives K = 30.5 ± 0.9 GPa and K′ = 5.54 ± 0.46, where the error bars are the standard errors of the fit. It returns the pressures 0.000 1.470 4.041 6.979 GPa, and misses none by more than 0.036. A single crystal under pressure has the same stress everywhere, so K should equal Reuss's bound from the elastic tensor, which is 29.8 GPa.

The parabola through the three points nearest to zero pressure gives the gap a slope of -110.4 ± 25.1 meV/GPa. Against the logarithm of the volume the slope, which is the gap's deformation potential, is +3.66 ± 1.12 eV. The error bar is the largest change as further points join the fit.

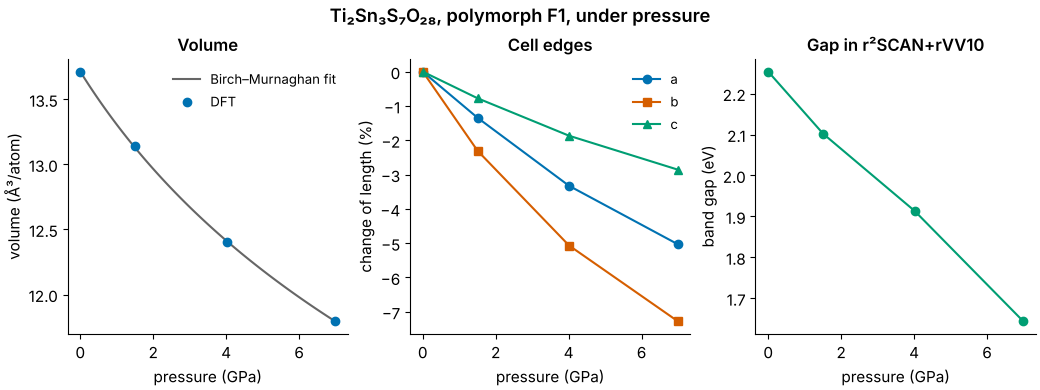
The volume of polymorph F1 against pressure (left), and the change in its cell's edges (middle) and its gap in DFT (right). That is the conventional P1 cell of these runs, whose a, b and c at rest are 4.93, 9.47 and 12.26 Å. At 6.99 GPa the volume is 14.0% smaller than at rest.

### As a strained film

The (0 0 1) planes are the lattice's most widely spaced, with the normal (0.00, 0.00, 1.00), and are the one orientation tried for a film. That plane is stretched or squeezed equally in all directions, as a substrate would hold it, with a positive misfit for a stretch, while the atoms, the thickness and the tilt of the cell's third axis relax. The cell is bulk crystal, with no surface or interface.

At a misfit of -2.0% the points were:

```
point 1
DAV:  13    -0.387227467160E+03   -0.15805E-05   -0.52069E-06  4064   0.307E-02
   1 F= -.38722747E+03 E0= -.38722747E+03  d E =-.794216E-33
  in kB      83.81360    85.32014    31.28858    -3.83555     2.06471    -0.96982
  largest force 2093.0 meV/Å
point 2
DAV:  17    -0.387697858600E+03   -0.58200E-06   -0.27107E-06  3568   0.247E-02
   1 F= -.38769786E+03 E0= -.38769786E+03  d E =-.458189E-51
  in kB      10.80992    10.17821    -1.83120     1.19992     0.56270     1.05847
  largest force 210.9 meV/Å
point 3
DAV:  17    -0.387684212137E+03    0.37202E-06   -0.27061E-06  3576   0.251E-02
   1 F= -.38768421E+03 E0= -.38768421E+03  d E =-.104091E-12
  in kB      12.94652     1.13915    -6.05601    -0.08365    -1.01451     0.26348
  largest force 294.4 meV/Å
point 4
DAV:  15    -0.387718768851E+03    0.14317E-05   -0.11214E-05  4952   0.341E-02
   1 F= -.38771877E+03 E0= -.38771877E+03  d E =-.744425E-29
  in kB      12.59618     8.28399    -2.12249     0.40332    -0.17893     0.35358
  largest force 77.2 meV/Å
point 5
DAV:  14    -0.387717255096E+03    0.17531E-05   -0.70746E-06  4088   0.462E-02
   1 F= -.38771726E+03 E0= -.38771726E+03  d E =-.263776E-40
  in kB      11.02382     4.22177    -4.51662    -0.04835     0.07284     0.07750
  largest force 63.8 meV/Å
point 6
DAV:  15    -0.387721277261E+03    0.18510E-06   -0.27605E-06  3608   0.259E-02
   1 F= -.38772128E+03 E0= -.38772128E+03  d E =-.109139E-22
  in kB      12.11895     6.75174    -3.13167     0.33557    -0.01449     0.26994
  largest force 15.9 meV/Å
point 7
DAV:  12    -0.387722376083E+03   -0.17612E-05   -0.11966E-05  5008   0.348E-02
   1 F= -.38772238E+03 E0= -.38772238E+03  d E =-.381745E-22
  in kB      11.70113     5.44057    -3.67556     0.46389     0.08917     0.13266
  largest force 26.3 meV/Å
point 8
DAV:  13    -0.387721629321E+03    0.95486E-06   -0.26535E-06  3664   0.297E-02
   1 F= -.38772163E+03 E0= -.38772163E+03  d E =-.761801E-24
  in kB      11.53997     5.02727    -4.11569     0.50797     0.08871    -0.10369
  largest force 43.9 meV/Å
point 9
DAV:  11    -0.387722631469E+03   -0.43651E-06   -0.15870E-05  5840   0.434E-02
   1 F= -.38772263E+03 E0= -.38772263E+03  d E =-.494243E-19
  in kB      11.87381     5.57547    -3.45653     0.40550     0.07652     0.05900
  largest force 8.7 meV/Å
point 10
DAV:  11    -0.387722629416E+03    0.52831E-06   -0.29180E-06  3616   0.312E-02
   1 F= -.38772263E+03 E0= -.38772263E+03  d E =-.824169E-21
  in kB      11.93578     5.60202    -3.44356     0.43529     0.08192     0.03457
  largest force 27.2 meV/Å
point 11
DAV:   9    -0.387722809476E+03    0.60374E-06   -0.44409E-06  4096   0.346E-02
   1 F= -.38772281E+03 E0= -.38772281E+03  d E =-.365960E-19
  in kB      11.81249     5.50016    -3.53385     0.47233     0.10676     0.03105
  largest force 9.2 meV/Å
```

The last point's cell, positions and forces are:

```
  volume of cell :      532.93
      direct lattice vectors                 reciprocal lattice vectors
     4.829771420  0.001009734  0.015843134     0.206963363  0.017301305  0.025045268
    -0.771397440  9.250003110 -0.015416815    -0.000113442  0.108144762  0.027690379
    -1.188135213 -3.055685968 11.929112361    -0.000275016  0.000116785  0.083831057

 POSITION                                       TOTAL-FORCE (eV/Angst)
 -----------------------------------------------------------------------------------
      1.52492     -0.71333     11.28756        -0.000246     -0.003050     -0.000006
     -0.45115      4.54221      6.93844        -0.000917      0.000145      0.000184
      2.32571      7.95583      4.28694         0.002346      0.002293      0.003195
      0.61319      6.34539      4.88590        -0.001195     -0.000554      0.002179
      3.24019      5.39890      8.90710        -0.001655     -0.001145      0.000022
     -0.62244     -1.29500     10.36908        -0.001913      0.000454     -0.002107
      2.90536      4.81019      0.73895        -0.000206     -0.001696     -0.000610
      1.77085      1.24631      4.31520        -0.002197     -0.003224      0.004122
      1.80403     -0.55574      6.64300         0.001193     -0.000526      0.002953
      1.94759     -1.86706      8.64239         0.000477      0.001093     -0.000385
      3.43525      2.87489      4.85231         0.000039     -0.001637     -0.001532
      3.00139      7.25244      0.56629        -0.001160      0.001238      0.000681
      0.00545      3.64064      9.12941         0.002964     -0.000466      0.001856
      2.87010      5.71398      5.04117        -0.002395     -0.000037     -0.001678
      0.17032      0.98586     10.20734         0.001663     -0.000974     -0.000248
      2.69910      3.20820      7.99977         0.000292     -0.002611      0.000101
      0.65450      3.11484      0.39590        -0.000458      0.000926     -0.001845
      1.93805      6.11909      2.84947        -0.001289     -0.001241      0.002175
      2.11203      3.10154      2.83093        -0.000027     -0.001543     -0.001622
      3.94649     -0.97462      7.59577         0.001549     -0.001276     -0.000658
      0.18653      5.93633      0.51400        -0.000240      0.000060     -0.002103
      1.17388      3.47666      5.05627         0.001470      0.005144      0.002054
      2.32618      2.79048     10.59172         0.000178     -0.000073     -0.000050
      2.44395      0.49913      8.74263        -0.000182      0.000706     -0.000010
      0.43627      1.68749      7.42382        -0.000435     -0.000201     -0.001263
     -0.29245      4.55148      3.11529         0.000253     -0.001364      0.000839
      4.22514      0.72689      2.13747        -0.000226     -0.000018     -0.001271
      1.26034     -0.06795      0.74997        -0.000773     -0.001376     -0.000518
      1.94178      6.59019      4.25968        -0.000625      0.000596     -0.004314
      0.17178     -0.25159     11.01837         0.000904      0.000331      0.000707
     -1.06195      4.21799      8.24297        -0.000024      0.001239     -0.001575
      2.53426     -0.73676      7.90714         0.000163     -0.000057     -0.000418
      3.56434      6.01746      0.10753        -0.000005     -0.000643      0.000314
      2.10430      2.63876      4.24603         0.000235      0.001319     -0.000438
      0.49860     -0.18364      1.96905         0.000961      0.001328      0.003381
      1.25213      2.08620      8.84133         0.004011     -0.001933      0.001708
     -0.39008      4.61896      4.86328        -0.004144      0.007487     -0.003429
      1.12918      4.58641      1.72701         0.000196      0.001290     -0.000054
     -0.05988      0.30614      5.87076         0.002105     -0.001000     -0.000101
      1.74229      6.52130     10.55401        -0.000689      0.000996     -0.000234
 -----------------------------------------------------------------------------------
    total drift:                               -0.005460      0.000836     -0.007654
```

The levels, in eV, are:

```
on the mesh  k = 0.0000 0.5000 0.5000  highest filled 2.5004  lowest empty 4.6702
on the mesh  k = 0.0000 0.5000 0.0000  highest filled 2.4948  lowest empty 4.6701
at an edge   k = 0.0000 0.3333 0.5000  highest filled 2.4899  lowest empty 4.6704
at an edge   k = 0.0000 0.3333 0.0000  highest filled 2.4847  lowest empty 4.6704
```

The gap is 4.6701 − 2.5004 = 2.1697 eV.

At a misfit of +2.0% the points were:

```
point 1
DAV:  14    -0.387290956101E+03    0.68612E-08   -0.47105E-06  3992   0.276E-02
   1 F= -.38729096E+03 E0= -.38729096E+03  d E =-.504589E-20
  in kB     -73.99744   -75.05240   -31.32069     2.89858    -1.36295     0.84739
  largest force 1711.7 meV/Å
point 2
DAV:  16    -0.387710813216E+03    0.32055E-06   -0.33309E-06  3696   0.310E-02
   1 F= -.38771081E+03 E0= -.38771081E+03  d E =-.114599E-37
  in kB     -13.74650    -5.50787    -1.70698     0.72697     0.82040    -0.67480
  largest force 259.3 meV/Å
point 3
DAV:  14    -0.387712491004E+03   -0.12758E-05   -0.10176E-05  4720   0.343E-02
   1 F= -.38771249E+03 E0= -.38771249E+03  d E =-.270450E-25
  in kB     -16.28209    -9.43638    -2.70824    -3.33639     0.49233     0.27284
  largest force 223.7 meV/Å
point 4
DAV:  14    -0.387728099627E+03    0.11928E-05   -0.87165E-06  4872   0.304E-02
   1 F= -.38772810E+03 E0= -.38772810E+03  d E =-.334469E-13
  in kB     -19.47797   -12.15347    -3.95847    -1.31854     0.15866     0.21189
  largest force 111.8 meV/Å
point 5
DAV:  11    -0.387729246703E+03    0.10067E-05   -0.61547E-06  4136   0.361E-02
   1 F= -.38772925E+03 E0= -.38772925E+03  d E =-.654370E-14
  in kB     -17.15131    -9.82904    -3.28337    -1.11501     0.08960     0.07401
  largest force 35.2 meV/Å
point 6
DAV:  10    -0.387729317633E+03    0.69453E-06   -0.10787E-05  5080   0.316E-02
   1 F= -.38772932E+03 E0= -.38772932E+03  d E =-.591605E-13
  in kB     -17.41311    -9.99912    -3.40152    -1.38412     0.14934     0.04667
  largest force 16.7 meV/Å
point 7
DAV:  10    -0.387729443601E+03    0.50625E-06   -0.11078E-05  5176   0.276E-02
   1 F= -.38772944E+03 E0= -.38772944E+03  d E =-.118918E-11
  in kB     -17.71771   -10.41828    -3.42283    -1.30302     0.09847     0.09312
  largest force 18.4 meV/Å
point 8
DAV:  10    -0.387729467012E+03   -0.12000E-06   -0.16487E-05  5664   0.332E-02
   1 F= -.38772947E+03 E0= -.38772947E+03  d E =-.444878E-11
  in kB     -17.53650   -10.19825    -3.38834    -1.30311     0.11063     0.05548
  largest force 9.5 meV/Å
```

The last point's cell, positions and forces are:

```
  volume of cell :      564.92
      direct lattice vectors                 reciprocal lattice vectors
     5.026906167  0.001040777 -0.015132214     0.199006868  0.016546972  0.026835185
    -0.802884268  9.627565162  0.017605143     0.000062743  0.103822482  0.027983916
    -1.312343922 -3.145103843 11.671519795     0.000257919 -0.000135151  0.085671226

 POSITION                                       TOTAL-FORCE (eV/Angst)
 -----------------------------------------------------------------------------------
      1.48179     -0.65986     11.04599        -0.000159     -0.000705      0.000138
     -0.57856      4.67985      6.85384        -0.000343      0.000631     -0.001236
      2.33734      8.14691      4.36266         0.000231     -0.001965      0.000476
      0.71696      6.42585      4.92966         0.000333     -0.000812     -0.000638
      3.31472      5.45212      8.83208        -0.000408      0.000640      0.000357
     -0.68377     -1.21974     10.13767        -0.000342     -0.000325      0.000835
      2.97819      5.06750      0.76186         0.000172     -0.000234      0.000153
      1.86871      1.44521      4.22661         0.000709      0.003999     -0.000263
      1.69453     -0.52633      6.46781        -0.001912      0.001016     -0.002827
      2.08780     -1.80704      8.43658        -0.001642     -0.003328      0.001955
      3.50250      3.09317      4.80199        -0.001043     -0.000881     -0.000152
      3.19393      7.50316      0.52538         0.000443     -0.001095      0.000015
     -0.13611      3.64551      8.97044        -0.000597     -0.001076      0.000231
      3.02322      5.88310      4.86748        -0.001748      0.000583     -0.002267
      0.14435      1.04456      9.93976        -0.000400     -0.001991      0.000719
      2.72463      3.32543      7.80624        -0.001482      0.000019      0.000026
      0.74654      3.30508      0.39825         0.000456     -0.000047     -0.000289
      1.89128      6.42319      2.79784        -0.000086      0.000182      0.000970
      2.19090      3.35880      2.79710        -0.000225     -0.000323      0.001296
      3.94230     -0.77667      7.28810         0.001787      0.000244      0.001562
      0.11974      6.09921      0.50722        -0.000719     -0.000254     -0.000517
      1.19014      3.63575      5.00586         0.000651     -0.000372     -0.000020
      2.29701      2.86419     10.33357        -0.000453     -0.000196     -0.000076
      2.41204      0.59725      8.51066         0.000172     -0.000776     -0.000838
      0.43393      1.80448      7.16521         0.000223      0.000546      0.000229
     -0.26896      4.71205      3.06881        -0.000457     -0.000690     -0.000043
      4.48456      0.64289      1.89382         0.001743     -0.000746     -0.001757
      1.40558     -0.16419      0.66886        -0.000063     -0.002764      0.001500
      1.99915      6.77243      4.24550         0.000518     -0.000208     -0.000057
      0.13378     -0.17571     10.76772         0.000273      0.000775     -0.000212
     -1.20680      4.30020      8.14047         0.000762      0.000098      0.000523
      2.53330     -0.62765      7.66723         0.001841      0.003165     -0.000143
      3.68921      6.22849      0.09870         0.000064     -0.000209     -0.000271
      2.16875      2.85079      4.19915        -0.000267     -0.000275      0.001438
      0.58854     -0.24842      1.85308        -0.001707      0.000067     -0.001504
      1.22720      2.20861      8.59946         0.005276     -0.002435     -0.004049
     -0.40665      4.78179      4.81146        -0.003236      0.008881      0.000904
      1.17579      4.82361      1.70431         0.000218      0.000076      0.000903
     -0.10074      0.42199      5.64009         0.000207      0.000668      0.003229
      2.61968     -2.60657     10.38104         0.001207      0.000116     -0.000302
 -----------------------------------------------------------------------------------
    total drift:                                0.000709      0.004325      0.010726
```

The levels, in eV, are:

```
on the mesh  k = 0.0000 0.5000 0.0000  highest filled 1.7291  lowest empty 4.0780
at an edge   k = 0.0000 0.3333 0.5000  highest filled 1.7213  lowest empty 4.0790
at an edge   k = 0.0000 0.3333 0.0000  highest filled 1.7223  lowest empty 4.0789
```

The gap is 4.0780 − 1.7291 = 2.3489 eV.

The stress that the unstrained cell keeps does work on any strain, which would favour one sign. So the strain energy is the energy less V₀ σ₀:ε, where ε is the whole strain of the relaxed cell. Together, the points are:

| misfit (%) | energy (meV/atom) | strain energy (meV/atom) | from the elastic tensor (meV/atom) | mean tension in the plane (GPa) | strain along the normal (%) | space group | gap (eV) |
| --- | --- | --- | --- | --- | --- | --- | --- |
| -2.0 | 2.01 | 2.01 | 1.91 | -1.236 | 1.17 | P1 | 2.170 |
| 0.0 | 0.00 | 0.00 | 0.00 | 0.000 | 0.00 | P1 | 2.254 |
| 2.0 | 1.84 | 1.85 | 1.91 | 1.038 | -1.01 | P1 | 2.349 |

The elastic tensor gives this plane a biaxial modulus M of 55.7 GPa, an energy of M e² per volume, and a strain along the normal of -0.57 e. The strain energies depart from that as the response stops being linear.

A strain can split a band edge or change which band it is, so the gap's slope is given for each side, from the unstrained point and the nearest other. For each 1% by which the misfit rises it is +42 meV when squeezed and +48 meV when stretched.

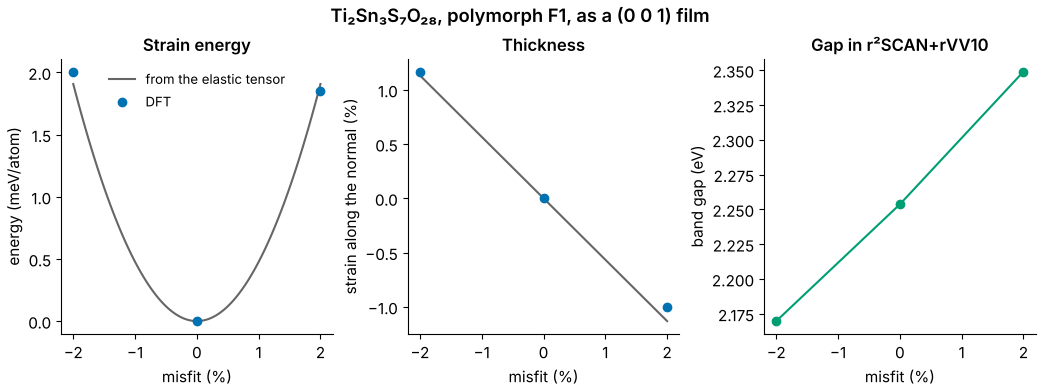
The strain energy of polymorph F1 when its (0 0 1) plane is stretched or squeezed equally in all directions (left), and its strain along the normal (middle) and its gap in DFT (right). The grey lines are what the elastic tensor predicts.

### How far to trust it

The error bars are those of the fits, and leave out the functional's error and the effect of temperature. These runs follow this polymorph alone, in its own cell and symmetry, so they would miss most transitions. These gaps are those of r²SCAN+rVV10, which are usually too small, so their changes mean more than their sizes.

## Ideal strength of Ti2Sn3S7O28, polymorph F1

The ideal strength is the highest stress that a perfect crystal bears before it gives way. A real one fails at its flaws far sooner, but the ideal strength sets the limit, and shows which bonds go first and whether shear or tension is the easier way to fail.

This polymorph has several orderings, and the values are for one of them: F1-1, 40 atoms in P1, standing for 59% of the weight at 300 K.

The settings and the unstrained structure are those of the elastic constants: VASP with plane waves up to 600 eV and r²SCAN+rVV10, in a cell of 40 atoms with a 4×2×2 k-mesh. There is no spin polarisation or spin–orbit coupling. A load is applied in steps, each to the last one's relaxed cell. One strain is imposed, and the other five and the atoms relax until those stresses match the unstrained cell's, to forces under 10 meV/Å, or 20 after eight points. A relaxation starts from a guess in the open learned potential PET-OMat, where that stays near the start. That guess could break a bond too soon, so where the stress falls by over 3% straight after its highest, the step is done again without it. A load ends once its stress has fallen by about 2% from its highest, or after twelve steps, or at a step that doesn't settle. So only the first peak is found, which may be a slip or a change of structure rather than a fracture. The first pull is across the most widely spaced planes. The shear slides the most widely spaced planes along their shortest repeat, in one sense only. The cell keeps whatever symmetry the load leaves it, so a weaker way of failing that breaks that symmetry, or needs a larger cell, would be missed. The numbers of k-points and of points in the Fourier grids stay as they were, so along a stretch the k-mesh gets finer and the grids coarser.

For each point the listings have VASP's last cycle, its energy in eV and its stress, and then the largest force. The stress is in kbar, in the order xx, yy, zz, xy, yz, zx, and is positive in compression. In the tables it is multiplied by −0.1 and resolved on the load. It is the true stress, and the strain is the engineering one. Normal stresses first have the finite basis's offset taken off, which is 0.365 GPa, with tension positive, times the unstrained volume over the cell's own. The unstrained cell keeps a stress of -0.003 -0.008 -0.019 -0.011 -0.003 0.006 GPa, with tension positive and in the order xx, yy, zz, yz, xz, xy. Indices are the conventional cell's, and Cartesian directions refer to the frame that has x along a and y in the plane of a and b. The unstrained cell's last point was:

```
DAV:  14    -0.387803113060E+03   -0.15101E-07   -0.14099E-07  2592   0.639E-03
   1 F= -.38780311E+03 E0= -.38780311E+03  d E =-.241828E-32
  in kB      -3.61793    -3.56805    -3.46460    -0.05540     0.10825     0.02645
```

Gaps are followed on the k-mesh alone, whose points are in the calculated cell's reciprocal vectors, so the true one may be smaller.

The levels, in eV, are:

```
on the mesh  k = 0.0000 0.5000 0.5000  highest filled 2.1196  lowest empty 4.3734
on the mesh  k = 0.0000 0.5000 0.0000  highest filled 2.1173  lowest empty 4.3732
```

The gap is 4.3732 − 2.1196 = 2.2536 eV.

### The pull across (0 0 1)

In Cartesian axes the pull is along (0.00, 0.00, 1.00). Each step adds a strain of 4% to the last cell. Step 3, where the stress falls, started without a guess.

Step 1:

```
point 1
DAV:  14    -0.386958110166E+03   -0.38023E-06   -0.52770E-06  3928   0.284E-02
   1 F= -.38695811E+03 E0= -.38695811E+03  d E =-.452764E-48
  in kB     -30.46270   -30.12713  -121.26647    -0.15584    -0.11926     3.43605
  largest force 2333.4 meV/Å
point 2
DAV:  15    -0.387599199480E+03   -0.23764E-06   -0.15895E-05  5616   0.502E-02
   1 F= -.38759920E+03 E0= -.38759920E+03  d E =-.419020E-13
  in kB      -2.51722    -3.46038   -17.46425    -0.02794     0.24846    -0.64698
  largest force 855.2 meV/Å
point 3
DAV:  17    -0.387631160777E+03   -0.35545E-06   -0.33180E-06  3752   0.270E-02
   1 F= -.38763116E+03 E0= -.38763116E+03  d E =-.222938E-27
  in kB      -4.74982    -4.13881   -31.18517    -0.32092    -0.29474    -0.14785
  largest force 384.2 meV/Å
point 4
DAV:  16    -0.387637274451E+03   -0.12976E-05   -0.19802E-05  6112   0.322E-02
   1 F= -.38763727E+03 E0= -.38763727E+03  d E =-.451674E-15
  in kB      -3.58457    -3.11911   -29.90927     0.07575    -0.14308     0.08326
  largest force 166.7 meV/Å
point 5
DAV:  13    -0.387640886564E+03    0.12898E-05   -0.50894E-06  4112   0.376E-02
   1 F= -.38764089E+03 E0= -.38764089E+03  d E =-.261558E-14
  in kB      -3.34927    -3.47362   -26.85435    -0.29485     0.08839    -0.12748
  largest force 102.9 meV/Å
point 6
DAV:  12    -0.387641196565E+03    0.40547E-06   -0.98814E-06  4992   0.334E-02
   1 F= -.38764120E+03 E0= -.38764120E+03  d E =-.397151E-13
  in kB      -3.96151    -4.18236   -27.04378     0.16848    -0.06309     0.14031
  largest force 120.0 meV/Å
point 7
DAV:  11    -0.387641688722E+03    0.89112E-06   -0.15274E-05  5904   0.520E-02
   1 F= -.38764169E+03 E0= -.38764169E+03  d E =-.106488E-11
  in kB      -3.62334    -3.38439   -27.51060    -0.10436     0.09626    -0.05978
  largest force 44.9 meV/Å
point 8
DAV:  10    -0.387641873661E+03    0.15090E-05   -0.17148E-05  6032   0.339E-02
   1 F= -.38764187E+03 E0= -.38764187E+03  d E =-.239856E-11
  in kB      -3.59298    -3.53518   -27.44408    -0.06708     0.05526     0.02589
  largest force 19.9 meV/Å
point 9
DAV:   9    -0.387641928664E+03    0.73892E-06   -0.27155E-06  3664   0.303E-02
   1 F= -.38764193E+03 E0= -.38764193E+03  d E =-.695822E-11
  in kB      -3.62025    -3.57659   -27.28049    -0.03562     0.09288    -0.02121
  largest force 10.4 meV/Å
```

The last point's cell, positions and forces are:

```
  volume of cell :      555.71
      direct lattice vectors                 reciprocal lattice vectors
     4.896360163  0.001152956  0.023837451     0.204112289  0.017283775  0.024029037
    -0.781764506  9.255260706 -0.016567322    -0.000156588  0.108081650  0.026936479
    -1.184518229 -3.057430416 12.260943568    -0.000397042  0.000112440  0.081549472

 POSITION                                       TOTAL-FORCE (eV/Angst)
 -----------------------------------------------------------------------------------
      1.56506     -0.70120     11.58914        -0.000591      0.001086     -0.000205
     -0.49921      4.46952      7.07765         0.000079     -0.001037      0.003677
      2.33358      7.91492      4.48455        -0.000510     -0.002320      0.000633
      0.63090      6.26854      5.01482         0.001358      0.000208     -0.000181
      3.33632      5.42065      9.07006         0.002001     -0.000981     -0.000316
     -0.60201     -1.22746     10.67934         0.000226      0.000572      0.000525
      2.91181      4.83413      0.79081        -0.000052      0.000415     -0.000265
      1.77768      1.21824      4.34989        -0.000648     -0.000582     -0.000361
      1.88202     -0.54881      6.91684        -0.001190      0.000839     -0.001334
      2.04790     -1.84526      8.92614        -0.000234      0.000059     -0.000348
      3.42843      2.85468      4.92544         0.000543      0.000669     -0.000202
      3.03315      7.26830      0.58064        -0.001200      0.001012     -0.000060
      0.05099      3.67740      9.30683        -0.000898      0.001589     -0.001783
      2.90037      5.64132      5.09641         0.000279      0.000396     -0.000196
      0.23197      1.03253     10.53054        -0.000278     -0.000507      0.001172
      2.77296      3.18793      8.29663         0.001232      0.001398      0.001701
      0.71280      3.15534      0.39596        -0.000608      0.000236      0.000362
      1.92037      6.15257      2.94205         0.000211     -0.000756     -0.001952
      2.11115      3.12134      2.90749        -0.000004      0.001855     -0.003921
      4.03098     -0.92788      7.87411         0.001396     -0.000365     -0.000929
      0.14384      5.93440      0.57205        -0.000294     -0.000578      0.000155
      1.14712      3.41505      5.14133         0.000087     -0.000208     -0.000600
      2.37891      2.77900     10.95692        -0.000202     -0.000577     -0.008901
      2.50572      0.52263      9.02497        -0.000741     -0.000313     -0.000362
      0.49653      1.66238      7.70937        -0.000540      0.000739      0.000312
     -0.28225      4.52782      3.19058         0.000098      0.000771      0.002455
      4.29183      0.72407      2.19137         0.005078     -0.004226     -0.001611
      1.23474     -0.03264      0.73765        -0.004246      0.001823      0.000988
      1.95155      6.55247      4.38005         0.000132     -0.000562      0.004037
      0.21803     -0.20621     11.34023         0.000432     -0.000281     -0.002800
     -1.04870      4.21954      8.42362         0.000099      0.000622      0.000555
      2.61445     -0.70487      8.18735        -0.000913      0.000584      0.002365
      3.59339      6.02422      0.14045        -0.000472      0.001528      0.010001
      2.10002      2.61287      4.30969         0.001047     -0.002695      0.003768
      0.50122     -0.17489      1.97229        -0.000574      0.004234      0.001023
      1.29601      2.11738      9.12111        -0.006245      0.002497     -0.002045
     -0.41093      4.56366      4.93621         0.005537     -0.005896     -0.006588
      1.13641      4.61265      1.78481         0.001105     -0.000192     -0.000943
      0.00946      0.29158      6.14549         0.000001      0.000616      0.001932
      2.63141     -2.67747     10.85528        -0.000496     -0.001673      0.000244
 -----------------------------------------------------------------------------------
    total drift:                               -0.001629      0.002897     -0.021594
```

The levels, in eV, are:

```
on the mesh  k = 0.0000 0.5000 0.5000  highest filled 1.8947  lowest empty 4.2646
on the mesh  k = 0.0000 0.0000 0.5000  highest filled 1.8637  lowest empty 4.2632
```

The gap is 4.2632 − 1.8947 = 2.3685 eV.

Step 2:

```
point 1
DAV:  12    -0.386480269394E+03   -0.11250E-05   -0.92745E-06  4456   0.352E-02
   1 F= -.38648027E+03 E0= -.38648027E+03  d E =-.662392E-12
  in kB     -28.66428   -28.62226  -141.27200    -0.20440     0.05181     3.83727
  largest force 2417.9 meV/Å
point 2
DAV:  16    -0.387122168904E+03    0.35397E-06   -0.58289E-06  3880   0.314E-02
   1 F= -.38712217E+03 E0= -.38712217E+03  d E =-.708531E-38
  in kB      -1.37737    -2.52506   -29.14372    -0.07118     0.03594    -1.65121
  largest force 1048.5 meV/Å
point 3
DAV:  17    -0.387161387252E+03   -0.19452E-06   -0.22551E-06  3632   0.232E-02
   1 F= -.38716139E+03 E0= -.38716139E+03  d E =-.487647E-17
  in kB      -3.79937    -2.86491   -51.17257    -0.20789    -0.22046     0.13954
  largest force 640.7 meV/Å
point 4
DAV:  14    -0.387175349857E+03    0.87758E-06   -0.65338E-06  4192   0.253E-02
   1 F= -.38717535E+03 E0= -.38717535E+03  d E =-.186823E-11
  in kB      -4.01462    -4.10913   -48.98491    -0.04590    -0.05121     0.37155
  largest force 189.5 meV/Å
point 5
DAV:  13    -0.387176132984E+03    0.12714E-05   -0.51867E-06  4120   0.356E-02
   1 F= -.38717613E+03 E0= -.38717613E+03  d E =-.292179E-53
  in kB      -3.61129    -3.39164   -44.03013    -0.32312     0.25491    -0.20726
  largest force 179.7 meV/Å
point 6
DAV:  12    -0.387178333201E+03    0.14479E-08   -0.77074E-06  4296   0.293E-02
   1 F= -.38717833E+03 E0= -.38717833E+03  d E =-.257893E-12
  in kB      -3.29296    -3.55940   -43.72948    -0.09947     0.07787    -0.20700
  largest force 101.6 meV/Å
point 7
DAV:  10    -0.387178889202E+03   -0.80875E-06   -0.10270E-05  4904   0.344E-02
   1 F= -.38717889E+03 E0= -.38717889E+03  d E =-.710314E-45
  in kB      -3.57198    -3.42136   -45.47995    -0.07629     0.19690     0.02503
  largest force 68.1 meV/Å
point 8
DAV:  11    -0.387178978870E+03    0.16877E-05   -0.57266E-06  4240   0.407E-02
   1 F= -.38717898E+03 E0= -.38717898E+03  d E =-.141799E-37
  in kB      -3.52937    -3.43782   -45.11906    -0.06935     0.25493     0.01599
  largest force 10.3 meV/Å
point 9
DAV:   9    -0.387179018367E+03    0.19065E-05   -0.79054E-06  4328   0.425E-02
   1 F= -.38717902E+03 E0= -.38717902E+03  d E =-.348458E-33
  in kB      -3.58278    -3.54866   -44.66727    -0.05056     0.26606    -0.06981
  largest force 31.4 meV/Å
point 10
DAV:  11    -0.387178810910E+03    0.28271E-06   -0.55176E-06  4288   0.331E-02
   1 F= -.38717881E+03 E0= -.38717881E+03  d E =-.216714E-28
  in kB      -3.62959    -3.63845   -44.19597    -0.05488     0.24219    -0.11723
  largest force 42.1 meV/Å
point 11
DAV:  11    -0.387179108341E+03   -0.26985E-06   -0.37739E-06  3760   0.345E-02
   1 F= -.38717911E+03 E0= -.38717911E+03  d E =-.112839E-23
  in kB      -3.50430    -3.46251   -44.73253    -0.03370     0.22099    -0.06778
  largest force 8.4 meV/Å
```

The last point's cell, positions and forces are:

```
  volume of cell :      565.98
      direct lattice vectors                 reciprocal lattice vectors
     4.878574954 -0.012134423  0.043121034     0.204824797  0.018308487  0.022472506
    -0.803708630  9.099875137 -0.088351746     0.000037883  0.110154312  0.026711892
    -1.124265131 -3.096164305 12.769535142    -0.000691404  0.000700327  0.078420318

 POSITION                                       TOTAL-FORCE (eV/Angst)
 -----------------------------------------------------------------------------------
      1.60725     -0.78203     12.03085        -0.000081     -0.000055     -0.000153
     -0.49952      4.27681      7.33793        -0.002246      0.000057      0.001232
      2.33436      7.73787      4.67267         0.001527     -0.001600     -0.002048
      0.60037      6.09795      5.11915        -0.000759     -0.000394      0.000102
     -1.48388      5.34136      9.30305        -0.001336     -0.000154      0.000086
     -0.57026     -1.24046     11.10892         0.000301     -0.000258      0.000079
      2.89458      4.74294      0.82746         0.001059     -0.000875     -0.000244
      1.71149      1.06796      4.35432         0.001181     -0.000347      0.001081
      1.94545     -0.62452      7.31512        -0.002113      0.000794     -0.002679
      2.08932     -1.92500      9.33041        -0.000950      0.000827     -0.001709
      3.37442      2.68996      4.96764        -0.000655     -0.000030      0.000971
      2.97706      7.17277      0.61457         0.000256     -0.000321     -0.000015
      0.15400      3.64230      9.61622        -0.000684     -0.001757      0.000325
      2.86027      5.44021      5.21497         0.002072      0.000303     -0.000130
      0.30212      0.99956     11.01483        -0.000175      0.001130     -0.001582
      2.83608      3.04835      8.75120        -0.002281      0.001018     -0.000265
      0.70990      3.12539      0.35844        -0.000901      0.000062      0.004160
      1.91603      6.02502      3.05803         0.001300      0.000663     -0.000292
      2.06044      3.00631      2.95245         0.001103      0.002578     -0.003583
     -0.79923     -1.00016      8.23787        -0.000228      0.000495     -0.000642
      0.12952      5.88361      0.64850        -0.000401     -0.000821     -0.000950
      1.09786      3.24686      5.20009         0.001626      0.000509      0.001443
      2.46123      2.66439     11.50566         0.000444     -0.000962      0.000679
      2.55491      0.43327      9.44383        -0.001205      0.001126     -0.000064
      0.53109      1.54063      8.16600        -0.001025      0.000066     -0.001556
     -0.29859      4.41206      3.24448         0.000064     -0.000131      0.000233
      4.26669      0.76656      2.22930         0.003218     -0.002497      0.000645
      1.15735      0.03143      0.66761         0.000270     -0.000008     -0.006944
      1.93340      6.38773      4.50887        -0.000947      0.000184      0.002422
      0.27066     -0.25723     11.80261         0.002015     -0.000625     -0.003157
     -0.97662      4.11849      8.71382         0.001549      0.001250     -0.001305
      2.66168     -0.78428      8.60109         0.002039     -0.000205      0.001990
      3.57382      5.94157      0.18011        -0.000398      0.002361      0.002393
      2.04762      2.45355      4.34081         0.000128     -0.002545      0.002544
      0.47569     -0.12610      1.93155        -0.005188      0.002972      0.000061
      1.33591      2.03919      9.55755         0.005737      0.002393      0.005649
     -0.43533      4.39526      4.97618        -0.006098     -0.004119      0.002016
      1.12438      4.52537      1.82305         0.000513      0.000455     -0.001529
      0.07324      0.21559      6.56859         0.000235     -0.000922     -0.000304
      1.90925      6.33634     11.16450         0.001036     -0.000615      0.001041
 -----------------------------------------------------------------------------------
    total drift:                               -0.006524     -0.012402      0.003143
```

The levels, in eV, are:

```
on the mesh  k = 0.0000 0.5000 0.5000  highest filled 1.5701  lowest empty 4.1032
on the mesh  k = 0.0000 0.0000 0.5000  highest filled 1.5411  lowest empty 4.0986
```

The gap is 4.0986 − 1.5701 = 2.5285 eV.

Step 3:

```
point 1
DAV:  12    -0.385778132950E+03   -0.77918E-06   -0.10270E-05  4600   0.361E-02
   1 F= -.38577813E+03 E0= -.38577813E+03  d E =-.176444E-23
  in kB     -27.04643   -27.12831  -154.17639    -0.27004     0.06809     4.20449
  largest force 2555.0 meV/Å
point 2
DAV:  15    -0.386466250844E+03    0.18813E-05   -0.12068E-05  5120   0.448E-02
   1 F= -.38646625E+03 E0= -.38646625E+03  d E =-.108562E-26
  in kB      -3.12640    -5.44686   -46.58470    -0.07229     0.32588    -2.17735
  largest force 1258.9 meV/Å
point 3
DAV:  17    -0.386633305680E+03   -0.38398E-06   -0.77530E-06  4752   0.369E-02
   1 F= -.38663331E+03 E0= -.38663331E+03  d E =-.393954E-11
  in kB      -2.92013    -2.82849   -45.76021    -0.32080    -1.04783    -1.01430
  largest force 340.9 meV/Å
point 4
DAV:  17    -0.386703490873E+03   -0.38751E-06   -0.12159E-05  5648   0.361E-02
   1 F= -.38670349E+03 E0= -.38670349E+03  d E =-.143502E-19
  in kB      -2.63018    -1.94442   -36.16827    -0.36722    -0.63457    -0.81652
  largest force 184.0 meV/Å
point 5
DAV:  17    -0.386731655024E+03   -0.82775E-06   -0.86840E-06  5416   0.329E-02
   1 F= -.38673166E+03 E0= -.38673166E+03  d E =-.509361E-13
  in kB      -3.31813    -3.18693   -28.35054     0.34434    -0.26428     1.27155
  largest force 374.3 meV/Å
point 6
DAV:  18    -0.386737366136E+03   -0.11444E-05   -0.38494E-06  4184   0.217E-02
   1 F= -.38673737E+03 E0= -.38673737E+03  d E =-.274495E-36
  in kB      -3.69587    -3.12090   -17.87787     0.14530    -0.03101    -0.99102
  largest force 739.1 meV/Å
point 7
DAV:  14    -0.386748527569E+03    0.10751E-05   -0.19967E-05  6016   0.374E-02
   1 F= -.38674853E+03 E0= -.38674853E+03  d E =-.595661E-30
  in kB      -3.49589    -3.81410   -23.78731    -0.44243    -0.53816    -0.37878
  largest force 343.6 meV/Å
point 8
DAV:  14    -0.386756362417E+03   -0.60820E-06   -0.81529E-06  4528   0.321E-02
   1 F= -.38675636E+03 E0= -.38675636E+03  d E =-.502229E-39
  in kB      -3.60126    -3.16002   -24.42498     0.51194     0.20510     1.04472
  largest force 186.8 meV/Å
point 9
DAV:  13    -0.386761838114E+03    0.14758E-05   -0.10553E-05  4968   0.501E-02
   1 F= -.38676184E+03 E0= -.38676184E+03  d E =-.549762E-31
  in kB      -3.25069    -3.17681   -23.04930    -0.20255     0.28601     0.26521
  largest force 105.1 meV/Å
point 10
DAV:  14    -0.386762554512E+03    0.71090E-06   -0.16391E-05  5568   0.374E-02
   1 F= -.38676255E+03 E0= -.38676255E+03  d E =-.136812E-29
  in kB      -3.76964    -3.83770   -22.03396    -0.06955    -0.01459    -0.04533
  largest force 65.5 meV/Å
point 11
DAV:  11    -0.386763784613E+03    0.34882E-06   -0.71356E-06  4600   0.368E-02
   1 F= -.38676378E+03 E0= -.38676378E+03  d E =-.208289E-29
  in kB      -3.33094    -3.38888   -22.10450    -0.05020     0.15407     0.17050
  largest force 30.7 meV/Å
point 12
DAV:  12    -0.386764435930E+03   -0.86970E-06   -0.41535E-06  3824   0.310E-02
   1 F= -.38676444E+03 E0= -.38676444E+03  d E =-.531896E-29
  in kB      -3.39680    -3.27653   -22.13222    -0.07854     0.26936     0.26802
  largest force 45.9 meV/Å
point 13
DAV:  13    -0.386765370547E+03    0.90265E-06   -0.30138E-06  3696   0.318E-02
   1 F= -.38676537E+03 E0= -.38676537E+03  d E =-.579771E-29
  in kB      -3.44400    -3.33064   -21.70987    -0.07026     0.31283     0.16839
  largest force 23.1 meV/Å
point 14
DAV:  15    -0.386766850743E+03   -0.79457E-07   -0.42619E-06  4032   0.337E-02
   1 F= -.38676685E+03 E0= -.38676685E+03  d E =-.232942E-27
  in kB      -3.30117    -3.27614   -20.87855    -0.05585     0.40851     0.06414
  largest force 38.5 meV/Å
point 15
DAV:  14    -0.386768037859E+03    0.19892E-05   -0.45142E-06  3920   0.240E-02
   1 F= -.38676804E+03 E0= -.38676804E+03  d E =-.213001E-28
  in kB      -3.44919    -3.29541   -20.27225    -0.05653     0.33780     0.04357
  largest force 37.7 meV/Å
point 16
DAV:  16    -0.386767134581E+03    0.12647E-05   -0.44384E-06  3984   0.268E-02
   1 F= -.38676713E+03 E0= -.38676713E+03  d E =-.191590E-29
  in kB      -3.99022    -3.41797   -18.44835     0.01695     0.18521     0.24042
  largest force 110.7 meV/Å
point 17
DAV:  15    -0.386768455955E+03    0.57635E-06   -0.67650E-06  4288   0.301E-02
   1 F= -.38676846E+03 E0= -.38676846E+03  d E =-.110142E-27
  in kB      -3.27727    -3.25285   -19.72837    -0.08331     0.28536    -0.05437
  largest force 32.5 meV/Å
point 18
DAV:  15    -0.386768535074E+03   -0.63799E-06   -0.52985E-06  4288   0.337E-02
   1 F= -.38676854E+03 E0= -.38676854E+03  d E =-.204400E-27
  in kB      -3.57172    -3.40900   -19.59833    -0.04488     0.39828    -0.01519
  largest force 30.9 meV/Å
```

The last point's cell, positions and forces are:

```
  volume of cell :      588.79
      direct lattice vectors                 reciprocal lattice vectors
     4.898010461 -0.055807584  0.087421969     0.204035263  0.020785200  0.020511063
    -0.886453851  9.087718650 -0.391116061     0.000746798  0.111370520  0.029254607
    -0.986973905 -3.505472752 13.370317809    -0.001312241  0.003121969  0.075514198

 POSITION                                       TOTAL-FORCE (eV/Angst)
 -----------------------------------------------------------------------------------
      1.71351     -1.19642     12.55940        -0.008206      0.001794      0.000348
     -0.25656      4.01857      8.11648        -0.009151     -0.008259      0.028394
      2.13958      7.76072      4.53510        -0.001870      0.000605      0.000785
      0.44929      6.06157      4.88105         0.000721      0.000745      0.000970
     -1.25604      4.80419     10.19962        -0.000506     -0.008724     -0.006206
     -0.44734     -1.69739     11.59799        -0.000197      0.004942     -0.001071
      2.90548      4.71726      0.68824         0.003853     -0.003420     -0.000136
      1.50001      1.09725      4.23383        -0.002964      0.001377     -0.001324
      2.18630     -1.20322      7.82554        -0.003645     -0.000609     -0.000733
      2.39714     -2.50126      9.84204        -0.000709      0.003958     -0.000658
      3.17557      2.73308      4.80735         0.002657      0.001515     -0.001028
      2.93092      7.12346      0.33288        -0.002720      0.001290     -0.000480
      0.36637      3.08501     10.28987        -0.008559      0.003300     -0.006155
      2.74269      5.46419      5.03562        -0.002662      0.002133     -0.001194
      0.43742      0.53248     11.43898         0.000109      0.002969     -0.003548
      3.07278      2.57489      9.36538         0.001013      0.004342      0.003353
      0.63536      3.15385      0.18364        -0.000453     -0.006822     -0.008472
      1.83076      6.04601      2.87195        -0.002447      0.001847      0.005979
      1.90401      2.99030      2.76703        -0.001337     -0.001996      0.006917
     -0.56140     -1.43595      8.71008        -0.008456      0.003358      0.000311
      0.09792      5.95538      0.48320         0.002824     -0.000497      0.002114
      0.89091      3.32443      4.96409        -0.003314     -0.004961     -0.003953
      2.67556      2.10289     11.95121        -0.000852     -0.002775     -0.007603
      2.73354     -0.11467      9.95000        -0.001987     -0.002091     -0.003160
      0.80723      1.11696      8.60327        -0.000292      0.006916      0.010042
     -0.44946      4.42924      2.87876         0.007129      0.000196     -0.022680
      4.11439      0.78810      2.16831        -0.002546     -0.001514      0.002112
      1.07274      0.10168      0.67135        -0.015936     -0.007833      0.018486
      1.80017      6.40193      4.32651         0.000606     -0.006203     -0.007263
      0.38778     -0.69980     12.26251         0.002086     -0.005991      0.006274
     -0.74415      3.67645      9.41753         0.011387      0.007614     -0.012580
      2.90353     -1.33042      9.12313         0.001584      0.000963      0.003333
      3.58682      5.89141     -0.00004        -0.001991      0.001858      0.000325
      1.85294      2.46925      4.16855         0.000297      0.006760     -0.001340
      0.32805     -0.05045      1.90063         0.014638      0.004489     -0.020817
      1.56700      1.54990     10.06193        -0.004214     -0.004158      0.005447
     -0.61902      4.41754      4.56522         0.007525     -0.006709      0.020723
      1.10140      4.54778      1.58451         0.011404      0.008247      0.001640
      0.37890     -0.25018      7.09245         0.015170      0.001449     -0.001923
      1.95929      5.81245     11.49468         0.002011     -0.000109     -0.005231
 -----------------------------------------------------------------------------------
    total drift:                               -0.001128     -0.005781      0.006578
```

The levels, in eV, are:

```
on the mesh  k = 0.5000 0.5000 0.0000  highest filled 1.3949  lowest empty 3.7902
on the mesh  k = 0.0000 0.0000 0.5000  highest filled 1.2959  lowest empty 3.6039
```

The gap is 3.6039 − 1.3949 = 2.2090 eV.

The table follows the longest of each kind of bond that the unstrained crystal has, which are the contacts within 1.2 times an atom's nearest distance and under 1 Å longer than the sum of the covalent radii, or else under 1.1 times that sum, counting only a cation's distances to anions. Together, the steps are:

| strain (%) | stress (GPa) | energy (meV/atom) | volume (Å³/atom) | space group | gap on the mesh (eV) | longest S–O (Å) | longest Sn–O (Å) | longest Ti–O (Å) |
| --- | --- | --- | --- | --- | --- | --- | --- | --- |
| 0.00 | -0.019 | 0.00 | 13.713 | P1 | 2.254 | 1.517 | 2.557 | 2.154 |
| 4.00 | 2.368 | 4.03 | 13.893 | P1 | 2.369 | 1.519 | 2.584 | 2.232 |
| 8.16 | 4.120 | 15.60 | 14.150 | P1 | 2.529 | 1.524 | 2.555 | 2.366 |
| 12.53 | 1.620 | 25.86 | 14.720 | P1 | 2.209 | 1.531 | 2.461 | 3.592 |

In the relaxed steps the other five stresses stay within 0.030 GPa of the unstrained cell's. The first step's rise in stress over its strain is 59.7 GPa, where the elastic tensor, calculated separately, gives 61.6 for a very small one. The work of a step is the mean of stress times volume at its two ends, times its logarithmic strain, summed over the components. Up to step 2 that comes to 15.2 meV per atom, against a rise in energy of 15.6.

The highest stress is 4.12 GPa, at step 2, so the peak lies at a strain between 4.0 and 12.5%. If the curve bends downwards, no step rises by more than the one before it, so the peak is at most 2 × 4.120 − 2.368 = 5.87 GPa. The strength is then 4.12 to 5.87 GPa. At step 3 the bond that has stretched most in proportion, which need not be the longest, is Ti–O, from 2.07 Å at rest to 3.59.

### The shear on (0 0 −1) along [1 0 0]

In Cartesian axes the plane's normal is (0.00, 0.00, -1.00), and the side that it faces slides along (1.00, 0.00, 0.00). Each step adds a strain of 5.3% to the last cell.

Step 1:

```
point 1
DAV:  12    -0.387258719683E+03   -0.11700E-05   -0.12749E-05  4736   0.415E-02
   1 F= -.38725872E+03 E0= -.38725872E+03  d E =-.501265E-22
  in kB      -2.80613    -4.32938    -4.41890    -2.45220    -0.18063    59.58498
  largest force 2249.8 meV/Å
point 2
DAV:  16    -0.387663364620E+03    0.25831E-06   -0.74180E-06  4256   0.361E-02
   1 F= -.38766336E+03 E0= -.38766336E+03  d E =-.185519E-18
  in kB      -2.62450    -1.95885    -1.48330    -0.01974    -0.20164    12.43104
  largest force 388.3 meV/Å
point 3
DAV:  16    -0.387659016572E+03    0.13467E-06   -0.49117E-06  3888   0.295E-02
   1 F= -.38765902E+03 E0= -.38765902E+03  d E =-.240240E-49
  in kB      -2.45001    -3.81679    -4.16518    -0.17795     0.40511    13.89800
  largest force 223.0 meV/Å
point 4
DAV:  15    -0.387674262827E+03   -0.80282E-06   -0.11168E-05  4824   0.352E-02
   1 F= -.38767426E+03 E0= -.38767426E+03  d E =-.544856E-37
  in kB      -3.94961    -2.68903    -3.90568    -0.50549    -0.08913    15.21481
  largest force 187.3 meV/Å
point 5
DAV:  14    -0.387679356736E+03    0.72071E-06   -0.44283E-06  3808   0.275E-02
   1 F= -.38767936E+03 E0= -.38767936E+03  d E =-.377363E-29
  in kB      -3.81295    -3.58849    -4.00009    -0.13829     0.07200    13.89150
  largest force 70.4 meV/Å
point 6
DAV:  15    -0.387680744183E+03    0.36591E-07   -0.33993E-06  3696   0.324E-02
   1 F= -.38768074E+03 E0= -.38768074E+03  d E =-.163558E-25
  in kB      -3.09323    -3.38331    -3.29028    -0.26962     0.20953    12.37002
  largest force 84.8 meV/Å
point 7
DAV:  14    -0.387682191142E+03    0.55071E-06   -0.24968E-06  3504   0.246E-02
   1 F= -.38768219E+03 E0= -.38768219E+03  d E =-.222891E-21
  in kB      -3.41751    -3.69439    -3.51603    -0.18165     0.02245    12.45016
  largest force 46.3 meV/Å
point 8
DAV:  11    -0.387682875792E+03   -0.13346E-05   -0.18168E-05  5616   0.532E-02
   1 F= -.38768288E+03 E0= -.38768288E+03  d E =-.590959E-19
  in kB      -3.82465    -3.62927    -3.62541    -0.01860    -0.01761    13.02831
  largest force 33.7 meV/Å
point 9
DAV:  12    -0.387683311441E+03   -0.35768E-06   -0.48621E-06  4032   0.221E-02
   1 F= -.38768331E+03 E0= -.38768331E+03  d E =-.335818E-20
  in kB      -3.46562    -3.38949    -3.19113    -0.17959     0.09765    12.72385
  largest force 26.5 meV/Å
point 10
DAV:  12    -0.387683565468E+03   -0.63251E-06   -0.13601E-05  5080   0.266E-02
   1 F= -.38768357E+03 E0= -.38768357E+03  d E =-.240131E-18
  in kB      -3.48212    -3.52182    -3.47261    -0.12476     0.07301    12.53924
  largest force 29.4 meV/Å
point 11
DAV:   9    -0.387683613111E+03    0.10362E-05   -0.72444E-06  4272   0.417E-02
   1 F= -.38768361E+03 E0= -.38768361E+03  d E =-.875660E-18
  in kB      -3.52583    -3.48238    -3.43071    -0.07415     0.04382    12.63290
  largest force 10.4 meV/Å
```

The last point's cell, positions and forces are:

```
  volume of cell :      553.46
      direct lattice vectors                 reciprocal lattice vectors
     4.930959656 -0.053129969  0.000199702     0.203003634  0.019012646  0.037102940
    -0.891307211  9.586993573 -0.035994642     0.001125021  0.104519345  0.028436116
    -1.847073449 -3.171812041 11.731338811    -0.000000004  0.000320367  0.085328380

 POSITION                                       TOTAL-FORCE (eV/Angst)
 -----------------------------------------------------------------------------------
      0.87501     -0.73167     11.10693        -0.003501      0.000311     -0.000463
     -0.87852      4.59551      6.87565         0.000532     -0.000290     -0.000917
      2.12202      8.04857      4.39290        -0.000996     -0.002980     -0.002541
      0.47556      6.35897      4.93173        -0.000153      0.000935     -0.001799
     -2.06229      5.46259      8.80952         0.001934      0.000688     -0.002398
     -1.25829     -1.26260     10.13438         0.001438     -0.001748      0.001769
      2.79322      5.01671      0.74443         0.000173     -0.000310      0.000001
      1.56156      1.33602      4.20579         0.000729      0.001476      0.000105
      1.27602     -0.53718      6.42819        -0.003603      0.002012     -0.001705
      1.54059     -1.88004      8.38534        -0.001701     -0.001193      0.002456
      3.22922      2.94777      4.79626        -0.001980      0.001535     -0.002091
      2.94190      7.44683      0.45037         0.000878     -0.000472     -0.000849
     -0.52940      3.62890      9.03867        -0.001646      0.004794      0.000596
      2.75636      5.77537      4.93740        -0.001834      0.001918     -0.001742
     -0.39343      0.99165      9.95315        -0.000330     -0.001997      0.000835
      2.26754      3.25629      7.85088         0.003478      0.000594      0.000061
      0.63508      3.29825      0.32399         0.000949     -0.000243     -0.000688
      1.72713      6.32381      2.83011         0.000545      0.002923      0.004612
      1.93331      3.24694      2.79100         0.000975     -0.000721     -0.000821
      3.46837     -0.85265      7.33499         0.000885     -0.001932      0.001439
      0.00462      6.17457      0.64232        -0.000629      0.000964     -0.000349
      0.94881      3.53491      5.01670         0.000850     -0.000721     -0.000395
      1.75697      2.74597     10.41319         0.000113      0.001092      0.005273
      1.90677      0.50740      8.54220         0.000951     -0.000607     -0.000529
     -0.03237      1.79051      7.20534        -0.004456      0.000018     -0.002509
     -0.46160      4.64542      3.07929         0.000349     -0.000093     -0.000360
      4.23472      0.58804      1.94223        -0.001406     -0.000003     -0.002255
      1.24262     -0.08545      0.64292         0.008066      0.000259     -0.003738
      1.77495      6.67520      4.27656         0.001211     -0.004777     -0.002264
     -0.45508     -0.21977     10.78400        -0.000051      0.000350     -0.000068
     -1.55934      4.28080      8.15377        -0.000072     -0.005742      0.001022
      2.04968     -0.69284      7.66722         0.002682      0.002381     -0.000372
      3.51920      6.18154      0.11050         0.001480      0.000106     -0.002685
      1.89515      2.73101      4.18983         0.000839     -0.002506     -0.000272
      0.44818     -0.22648      1.83783        -0.005727     -0.000455      0.004262
      0.76959      2.14555      8.64119         0.002776      0.004470     -0.000258
     -0.61180      4.70026      4.82356         0.002856     -0.007288      0.006826
      0.99435      4.75760      1.70905        -0.001040      0.001167      0.001371
     -0.53178      0.43134      5.64126        -0.000837      0.004573     -0.001089
      1.94845     -2.68638     10.35595        -0.004727      0.001515      0.002527
 -----------------------------------------------------------------------------------
    total drift:                                0.004953     -0.006862     -0.004443
```

The levels, in eV, are:

```
on the mesh  k = 0.0000 0.5000 0.0000  highest filled 2.1145  lowest empty 4.2686
```

The gap is 4.2686 − 2.1145 = 2.1541 eV.

Step 2:

```
point 1
DAV:  13    -0.386903589535E+03   -0.34862E-06   -0.53724E-06  4096   0.305E-02
   1 F= -.38690359E+03 E0= -.38690359E+03  d E =-.175788E-12
  in kB      -2.96419    -3.18404    -3.67434    -3.13362    -0.46127    71.93340
  largest force 2222.1 meV/Å
point 2
DAV:  16    -0.387315571277E+03    0.83232E-06   -0.60881E-06  3968   0.326E-02
   1 F= -.38731557E+03 E0= -.38731557E+03  d E =-.853367E-14
  in kB      -2.62781    -1.59681    -1.25226    -0.58798    -0.42169    24.88061
  largest force 393.7 meV/Å
point 3
DAV:  16    -0.387329675339E+03   -0.12776E-06   -0.35434E-06  3872   0.243E-02
   1 F= -.38732968E+03 E0= -.38732968E+03  d E =-.555598E-33
  in kB      -3.19164    -2.66363    -4.40683    -1.06076     0.49063    24.88721
  largest force 247.5 meV/Å
point 4
DAV:  16    -0.387368484293E+03    0.27754E-06   -0.30869E-06  3640   0.263E-02
   1 F= -.38736848E+03 E0= -.38736848E+03  d E =-.580931E-25
  in kB      -4.48593    -2.15456    -6.28553    -1.52563     0.38994    24.33116
  largest force 416.3 meV/Å
point 5
DAV:  16    -0.387408669347E+03    0.69323E-06   -0.24398E-06  3472   0.268E-02
   1 F= -.38740867E+03 E0= -.38740867E+03  d E =-.120518E-22
  in kB      -4.05374    -1.38598    -4.40121    -1.58364     0.06656    21.17444
  largest force 275.6 meV/Å
point 6
DAV:  15    -0.387444846472E+03    0.95453E-07   -0.54863E-06  4048   0.300E-02
   1 F= -.38744485E+03 E0= -.38744485E+03  d E =-.261214E-17
  in kB      -2.68172    -2.40080    -3.05033    -1.37584    -0.50940    18.02910
  largest force 162.2 meV/Å
point 7
DAV:  15    -0.387478103849E+03   -0.12586E-05   -0.10983E-05  5256   0.362E-02
   1 F= -.38747810E+03 E0= -.38747810E+03  d E =-.550655E-23
  in kB      -0.84981    -0.70206     0.32221    -2.32915     0.08978    16.14980
  largest force 502.2 meV/Å
point 8
DAV:  15    -0.387514928034E+03   -0.16855E-05   -0.15454E-05  5664   0.383E-02
   1 F= -.38751493E+03 E0= -.38751493E+03  d E =-.154454E-27
  in kB      -4.01303    -3.48492    -3.77317    -1.08013    -0.42646    14.15594
  largest force 277.1 meV/Å
point 9
DAV:  16    -0.387538212981E+03    0.55362E-06   -0.13060E-06  3456   0.193E-02
   1 F= -.38753821E+03 E0= -.38753821E+03  d E =-.233205E-26
  in kB      -3.25331    -1.25722    -3.08185    -1.15678    -0.64014    13.12718
  largest force 234.4 meV/Å
point 10
DAV:  16    -0.387551876439E+03   -0.14226E-05   -0.17667E-06  3520   0.225E-02
   1 F= -.38755188E+03 E0= -.38755188E+03  d E =-.488938E-29
  in kB      -2.69925    -3.61944    -3.64094    -0.77326    -0.80329    12.68188
  largest force 286.3 meV/Å
point 11
DAV:  14    -0.387528629520E+03   -0.14852E-05   -0.18054E-05  5192   0.382E-02
   1 F= -.38752863E+03 E0= -.38752863E+03  d E =-.306464E-21
  in kB      -6.90863    -0.50076    -1.42142     1.20649     1.11922    10.57277
  largest force 1238.4 meV/Å
point 12
DAV:  15    -0.387556803273E+03   -0.54801E-06   -0.14703E-05  5328   0.305E-02
   1 F= -.38755680E+03 E0= -.38755680E+03  d E =-.120370E-18
  in kB      -3.62025    -3.06057    -3.35819     0.06354    -0.01084    10.88688
  largest force 259.5 meV/Å
point 13
DAV:  14    -0.387553243213E+03   -0.94032E-06   -0.46998E-06  3792   0.289E-02
   1 F= -.38755324E+03 E0= -.38755324E+03  d E =-.453820E-32
  in kB      -2.11565    -1.39529    -1.40998    -1.32093     0.53069    10.32481
  largest force 297.1 meV/Å
point 14
DAV:  13    -0.387561317983E+03    0.93549E-06   -0.12534E-05  5104   0.627E-02
   1 F= -.38756132E+03 E0= -.38756132E+03  d E =-.251470E-21
  in kB      -4.39424    -2.92740    -3.71787    -0.15674    -0.42886    12.99215
  largest force 212.3 meV/Å
point 15
DAV:  11    -0.387564158387E+03    0.26639E-06   -0.61510E-06  4384   0.361E-02
   1 F= -.38756416E+03 E0= -.38756416E+03  d E =-.212582E-20
  in kB      -2.65587    -2.65102    -2.67720    -0.47194    -0.25221    11.53941
  largest force 146.9 meV/Å
point 16
DAV:  13    -0.387564598978E+03   -0.11997E-05   -0.66790E-06  4504   0.424E-02
   1 F= -.38756460E+03 E0= -.38756460E+03  d E =-.514069E-24
  in kB      -3.83452    -3.16450    -3.09683    -0.08660    -0.06264    11.04481
  largest force 87.8 meV/Å
point 17
DAV:  14    -0.387566241020E+03   -0.59087E-06   -0.68897E-06  4064   0.289E-02
   1 F= -.38756624E+03 E0= -.38756624E+03  d E =-.107654E-24
  in kB      -3.54489    -2.32286    -3.18762    -0.39032    -0.12271    11.07673
  largest force 190.9 meV/Å
point 18
DAV:  14    -0.387566189344E+03    0.63819E-06   -0.65597E-06  4256   0.298E-02
   1 F= -.38756619E+03 E0= -.38756619E+03  d E =-.685129E-20
  in kB      -2.70518    -2.86135    -3.13342    -0.50389    -0.46143    11.50828
  largest force 116.8 meV/Å
```

The last point's cell, positions and forces are:

```
  volume of cell :      574.87
      direct lattice vectors                 reciprocal lattice vectors
     4.934474897 -0.432053279  0.000243537     0.205520413  0.032743923  0.048454942
    -1.620277532 10.202395135 -0.022006598     0.008707193  0.099460920  0.028697534
    -2.230338601 -3.148020285 11.587231809     0.000012217  0.000188209  0.086355374

 POSITION                                       TOTAL-FORCE (eV/Angst)
 -----------------------------------------------------------------------------------
     -0.00798     -0.59564     11.03302         0.081312     -0.070988      0.019656
     -1.25045      4.78373      6.81766        -0.007255      0.004989      0.025733
      2.04477      8.01945      4.65525         0.029518      0.008396     -0.015287
      0.20818      6.48681      5.00309        -0.048657     -0.002311     -0.004527
     -2.38619      5.72190      8.74932        -0.015266      0.065741      0.030737
     -2.15233     -1.02849     10.06101        -0.037509     -0.006184      0.000184
      2.43208      5.15230      0.76383         0.032406      0.013528     -0.016027
      0.90139      1.44663      4.00507         0.009730     -0.005287     -0.002945
      0.56792     -0.44267      6.26110        -0.073255      0.055215     -0.072283
      0.62965     -1.81193      8.23794        -0.007196     -0.013936      0.023027
      2.69722      2.87282      4.71150         0.021558     -0.008547     -0.003467
      2.69001      7.53207      0.27241        -0.009453      0.059319     -0.000111
     -1.01516      3.75680      8.95559        -0.001337      0.006114      0.010998
      2.41532      5.65879      4.92276         0.001031      0.016162      0.002251
     -1.10589      1.15173      9.76810        -0.010834      0.007347     -0.006595
      1.77799      3.22052      7.74652        -0.020010      0.008280     -0.007052
      0.18050      3.63035      0.29792         0.010462     -0.009581     -0.035867
      1.45565      6.54470      2.89693         0.003462      0.010070      0.051000
      1.46039      3.41897      2.72964        -0.002344     -0.001108     -0.003029
      2.67434     -0.97079      7.23711         0.049352     -0.018608      0.008714
     -0.31611      6.60062      0.76443        -0.003630      0.010738      0.006930
      0.46237      3.62262      4.95597         0.000890     -0.009349     -0.011539
      1.22135      2.67320     10.30255        -0.010575      0.017804      0.035627
      1.21186      0.51929      8.41774        -0.024183      0.034936      0.007022
     -0.61733      1.91637      7.06061        -0.008731      0.042717     -0.011505
     -0.83192      4.93079      3.05767         0.009826     -0.001662     -0.007401
      3.88070      0.14558      1.62397         0.048432     -0.016817      0.031439
      1.17480      0.05792      0.77933         0.020102      0.031372     -0.048411
      1.53493      6.71895      4.37915        -0.002660     -0.053073     -0.050348
     -1.29829      0.00391     10.65654        -0.031392      0.038480      0.019589
     -1.97728      4.51660      8.08486         0.024941     -0.055670     -0.048726
      1.26600     -0.68033      7.53425         0.053722     -0.042220      0.051205
      3.26013      6.23228      0.09769         0.014446     -0.073429     -0.040822
      1.35667      2.80644      4.08245        -0.017985      0.034693      0.022849
      0.16213     -0.18325      1.77230        -0.081588     -0.021861      0.016849
      0.18896      2.22999      8.50028         0.040206     -0.093335      0.044501
     -1.00237      4.90061      4.80241         0.003588     -0.002106     -0.010006
      0.62823      5.05196      1.70912        -0.022993     -0.015130      0.005100
     -1.26389      0.58158      5.51527        -0.023837      0.009188      0.004649
      0.80565     -2.59885     10.29070         0.005707      0.046114     -0.022109
 -----------------------------------------------------------------------------------
    total drift:                                0.000040     -0.009935     -0.001922
```

The levels, in eV, are:

```
on the mesh  k = 0.0000 0.5000 0.0000  highest filled 1.7297  lowest empty 3.9551
```

The gap is 3.9551 − 1.7297 = 2.2254 eV.

The table follows the longest of each kind of bond that the unstrained crystal has, which are the contacts within 1.2 times an atom's nearest distance and under 1 Å longer than the sum of the covalent radii, or else under 1.1 times that sum, counting only a cation's distances to anions. Together, the steps are:

| strain (%) | stress (GPa) | energy (meV/atom) | volume (Å³/atom) | space group | gap on the mesh (eV) | longest S–O (Å) | longest Sn–O (Å) | longest Ti–O (Å) |
| --- | --- | --- | --- | --- | --- | --- | --- | --- |
| 0.00 | 0.003 | 0.00 | 13.713 | P1 | 2.254 | 1.517 | 2.557 | 2.154 |
| 5.34 | 1.263 | 2.99 | 13.836 | P1 | 2.154 | 1.520 | 2.790 | 2.116 |
| 10.61 | 1.151 | 5.92 | 14.372 | P1 | 2.225 | 1.518 | 4.355 | 2.124 |

At step 2 the atoms were still moving when the relaxation stopped, with a force of 117 meV/Å, so that row is no relaxed state. In the relaxed steps the other five stresses stay within 0.007 GPa of the unstrained cell's. The first step's rise in stress over its strain is 23.6 GPa, where the elastic tensor, calculated separately, gives 24.0 for a very small one. The work of a step is the mean of stress times volume at its two ends, times its logarithmic strain, summed over the components. Up to step 1 that comes to 2.9 meV per atom, against a rise in energy of 3.0.

The stress was at its highest in the last relaxed step, and the next step did not settle, so that stress, 1.26 GPa at a strain of 5.3%, is only a lower bound on this path's strength.

### All the loads

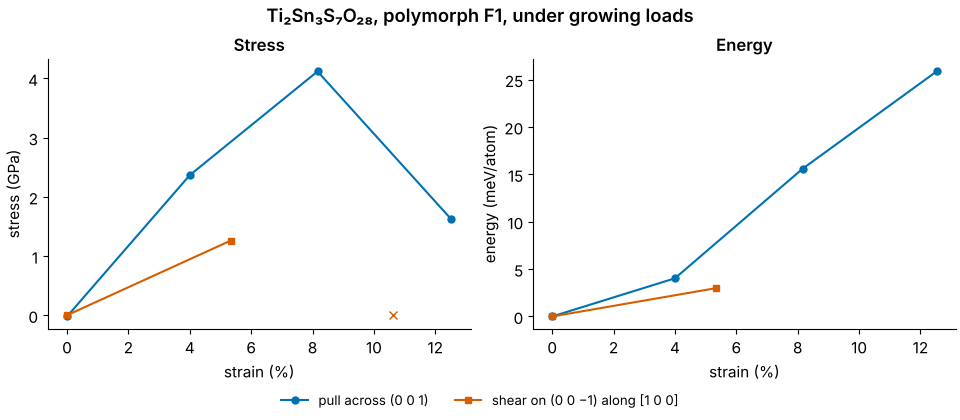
The stress (left) and the energy (right) of polymorph F1 along each load, with the other strains and the atoms relaxed at every step. A curve's peak, which lies near its highest point, is its ideal strength. A curve that ends without a peak gives only a lower bound on its strength. A cross at zero stress marks the strain of a further step, which isn't drawn since its atoms didn't settle.

In the pull across (0 0 1), step 3 stopped short of the limits, with a force of 31 meV/Å. In the shear on (0 0 −1) along [1 0 0], the atoms were still moving when the last step stopped, with a force of 117 meV/Å. By then the volume had changed by +3.9% in that step, so the structure may have been changing into another. These strengths are for a perfect crystal at 0 K, with its symmetry kept, and along these loads alone. The weakest direction may be another, and vibrations and flaws would lower them all. Their ranges come from the steps' size alone, and leave out the k-mesh and the functional's error.
